# Simulated properties of ScTl8FeBr12Cl2, polymorph S703

The nominal charges in ScTl8FeBr12Cl2 are Sc +3, Tl +1, Fe +3, Br -1 and Cl -1. A structure search gave the polymorphs and their orderings their names. “The learned potential” is the interatomic potential of that search. Our DFT code, like VASP, is a plane-wave DFT code. r²SCAN+EpsX is a hybrid whose share of exact exchange is set by the crystal's calculated ε∞. These logs supplement a report on the compound, whose other calculations supply the inputs that aren't derived here.

S703, an ordered state, as relaxed in r²SCAN+rVV10 with no U, in fractional coordinates:
P-1; a 11.629, b 12.025, c 12.832, α 65.1, β 70.6, γ 76.5
Sc 2i 0.626 0.397 0.751
Tl 2i 0.098 0.388 0.374
Tl 2i 0.409 0.111 0.616
Tl 2i 0.116 0.370 0.073
Tl 2i 0.384 0.128 0.930
Tl 2i 0.438 0.705 0.876
Tl 2i 0.695 0.412 0.358
Tl 2i 0.804 0.087 0.643
Tl 2i 0.055 0.801 0.125
Fe 2i 0.880 0.095 0.257
Br 2i 0.579 0.934 0.810
Br 2i 0.507 0.336 0.641
Br 2i 0.676 0.111 0.414
Br 2i 0.588 0.588 0.093
Br 2i 0.838 0.320 0.127
Br 2i 0.406 0.362 0.370
Br 2i 0.833 0.390 0.579
Br 2i 0.090 0.132 0.623
Br 2i 0.989 0.160 0.361
Br 2i 0.917 0.571 0.190
Br 2i 0.223 0.960 0.860
Br 2i 0.088 0.085 0.104
Cl 2i 0.267 0.555 0.140
Cl 2i 0.664 0.178 0.871
Sc has 6 Br/Cl at 2.45–2.68 Å; Tl has 7 to 9 Br/Cl at 3.13–3.82 Å (uncounted ones from 3.63); Fe has 6 Br at 2.52–2.59 Å.
By those neighbours, no two Sc share an anion; the Tl polyhedra share corners, edges and faces with one another and form a three-dimensional network; no two Fe share an anion. All the bonds between cations and anions together form a three-dimensional network.

A calculation below may use another cell or other axes, or relax the structure again.

## Magnetism of ScTl8FeBr12Cl2, polymorph S703

These runs look for the magnetic ground state. They fix a Hubbard U, try several fillings of the open shells, and go on to compare spin orders where there are any to compare.

Starting structure, polymorph S703, as r²SCAN+rVV10 relaxed it
atoms  volume (Å³ an atom)
48     31.792

Our DFT code, linear response in r²SCAN+U, polymorph S703, in a first state, with U in = Fe 4.0 eV, cell repeated 1×1×1
Crystal: 48 atoms, lattice volume = 1526.019 Å³
Fe (atom 6 and its equivalents): n₀ = 5.9439, χ₀ = -0.3096 eV⁻¹, χ = -0.1354 eV⁻¹, U = 4.154 eV

Our DFT code, linear response in r²SCAN+U, polymorph S703, in the lowest state of the search below, with U in = Fe 4.15 eV, cell repeated 1×1×1
Crystal: 48 atoms, lattice volume = 1526.019 Å³
Fe (atom 6 and its equivalents): n₀ = 5.9405, χ₀ = -0.3068 eV⁻¹, χ = -0.1350 eV⁻¹, U = 4.149 eV

U by element, polymorph S703. The U used comes from the state before the last search, as the mean over that element's sites, and the last column is how far it moves when recalculated in that search's lowest state
element  U used (eV)  from             change (eV)
Fe       4.15         linear response  0.0

Occupation-matrix control in r²SCAN+U, polymorph S703, Fe with 5 electrons: 5 of 5 starts converged (the shell has 1 high-spin filling), and the lowest 5 are listed
start                        above lowest (eV an ion)  gap (eV)  moments (μB)
↑ z2 xz yz x2-y2 xy, ↓ none  0.0000                    1.47      Fe +4.03,+4.03
↑ z2 xz yz xy, ↓ xz          0.5004                    0.00      Fe +3.51,+3.51
↑ z2 xz yz xy, ↓ yz          0.5185                    0.00      Fe +3.50,+3.50
↑ xz yz xy, ↓ xz yz          1.9536                    0.70      Fe +0.91,+0.91
↑ xz yz xy, ↓ yz xy          2.0120                    0.65      Fe +0.97,+0.97

Our DFT code, U-ramping in r²SCAN+U, polymorph S703 (some columns)
ramp step   1: up U = 0.0000 eV  F+E_penalty+E_count = -268008.19850736 eV  (n_scf = 23, accepted)
ramp step   2: up U = 0.2500 eV  F+E_penalty+E_count = -268008.00117500 eV  (n_scf = 11, accepted)
ramp step   3: up U = 0.5000 eV  F+E_penalty+E_count = -268007.80631771 eV  (n_scf = 11, accepted)
ramp step   4: up U = 1.0000 eV  F+E_penalty+E_count = -268007.42405233 eV  (n_scf = 12, accepted)
ramp step   5: up U = 1.5000 eV  F+E_penalty+E_count = -268007.05165998 eV  (n_scf = 12, accepted)
ramp step   6: up U = 2.2500 eV  F+E_penalty+E_count = -268006.51106164 eV  (n_scf = 13, accepted)
ramp step   7: up U = 3.0000 eV  F+E_penalty+E_count = -268005.99077076 eV  (n_scf = 13, accepted)
ramp step   8: up U = 3.7500 eV  F+E_penalty+E_count = -268005.48886868 eV  (n_scf = 14, accepted)
ramp step   9: up U = 4.1500 eV  F+E_penalty+E_count = -268005.22797416 eV  (n_scf = 13, accepted)

The routes to the ground state at that U, polymorph S703. Each is named for its start, which the run is free to leave. The fillings tried have the nominal charge's count of electrons, or one within an electron of it. Where none of them beat the state that the search began with, an element's lowest filling is that state's
route                          E (eV)         gap (eV)  moments (μB)
lowest of all                  -268005.23223  1.539     Fe -4.03,+4.03
each element's lowest filling  -268005.22797  1.473     Fe +4.03,+4.03
Our code's search              -268005.23223  1.539     Fe -4.03,+4.03
U-ramping                      -268005.22797  1.473     Fe +4.03,+4.03

The state that goes on, after relaxation of the cell and atoms in r²SCAN+U+D4, polymorph S703
state      atoms  volume (Å³ an atom)  space group  E (eV)         gap (eV)  moments (μB)
filling 1  48     32.951               P-1          -268010.27642  1.56      Fe +4.04,+4.04

The primitive cell to which the supercells and wavevectors below refer, and its spins, polymorph S703
a =  11.7490   0.0046   0.0143  (Å; length 11.749)
b =   2.7584  11.8774  -0.0078  (Å; length 12.194)
c =   4.3119   4.5186  11.3360  (Å; length 12.943)
element  fractional position   moment (μB)
Fe       0.8783 0.0975 0.2562  +4.04
Fe       0.1221 0.9030 0.7436  +4.04

Collinear spin orders in r²SCAN+U, polymorph S703: the lowest 12 of 12, each against parallel spins in its own supercell (rows of the matrix on the primitive cell)
supercell    spins  above parallel (meV a primitive cell)  gap (eV)
100/010/001  ud     -3.247                                 1.62
100/020/001  uudd   -3.181                                 1.62
110/020/001  uddu   -2.796                                 1.61
101/010/002  uddu   -2.720                                 1.62
101/011/002  uudd   -2.651                                 1.62
100/010/002  uudd   -2.412                                 1.60
100/011/002  uddu   -2.345                                 1.61
100/011/002  uudd   -0.979                                 1.57
100/010/002  uddu   -0.900                                 1.57
101/011/002  uddu   -0.715                                 1.56
101/010/002  uudd   -0.585                                 1.56
110/020/001  uudd   -0.535                                 1.57

The order that is called the lowest from here on, polymorph S703
ud in 100/010/001

Heisenberg fit, E = −Σ J s·s′ over pairs of unit spins within 11.34 Å, polymorph S703: 12 orders, rms energy 2.182 meV, rms miss of an order that is left out 0.058 meV
pair   distance (Å)  pairs a cell  J (meV)  error (meV)
Fe–Fe  7.09–7.09     1             -0.272   0.013
Fe–Fe  7.42–7.42     1             -1.141   0.013
Fe–Fe  9.17–9.17     1             -0.171   0.015
Fe–Fe  9.73–9.73     1             -0.063   0.015

Our DFT code, HSE06, polymorph S703, the lowest order, run in supercell 100/020/001
Crystal: 96 atoms, lattice volume = 3163.271 Å³
Magnetization: 0.0000 μB (458.0000 up, 458.0000 down)
Absolute magnetization: 20.2506 μB (∫|ρ↑−ρ↓|, with the PAW one-centre terms)
E sigma→0 (E₀):  -535210.454452 eV

Our DFT code, HSE06, polymorph S703, a rival (uudd in 100/020/001), run in supercell 100/020/001
Crystal: 96 atoms, lattice volume = 3163.271 Å³
Magnetization: 0.0000 μB (458.0000 up, 458.0000 down)
Absolute magnetization: 20.2551 μB (∫|ρ↑−ρ↓|, with the PAW one-centre terms)
E sigma→0 (E₀):  -535210.454378 eV

Classical Monte Carlo on the fitted couplings, without anisotropy, polymorph S703. The order parameter m is the root of the spins' share in their strongest wavevector, and the other columns are the largest cell's. χ is from the net moment's mean square with nothing subtracted, so in a cell with a net moment it grows with the cell
T (K)  m, 432 spins  m, 1024 spins  m, 3456 spins  C (k_B a spin)  χ (μB/T a spin)  net moment / saturation  wavevector
0.696  0.888         0.885          0.882          1.08            0.199            0.003                    0 0 0
0.924  0.846         0.843          0.837          0.95            0.193            0.003                    0 0 0
1.23   0.785         0.780          0.770          1.05            0.188            0.004                    0 0 0
1.63   0.694         0.677          0.663          1.08            0.217            0.005                    0 0 0
2.01   0.549         0.551          0.530          1.60            0.212            0.005                    0 0 0
2.67   0.270         0.196          0.128          0.86            0.222            0.006                    0 0.083 0
3.54   0.200         0.140          0.086          0.69            0.235            0.008                    0 0.083 0
4.7    0.177         0.125          0.074          0.46            0.211            0.008                    0 0.167 0

Peaks in that Monte Carlo, polymorph S703
spins  peak of m's variance (K)  maximum of smoothed C (K)  its height (k_B a spin)
432    2.15                      2                          1.45
1024   2.28                      2.16                       1.59
3456   2.3                       2.16                       1.48
peak of m's variance for 8 sets of couplings drawn from the fit's errors, each cooled through half as many temperatures, 432 spins (K): 2.11, 2.24, 2.35, 2.3, 2.26, 2.3, 2.54, 2.39
their standard deviation (K): 0.12
m at the lowest temperature (0.127 K), from the smallest cell to the largest: 0.981, 0.980, 0.980
the largest cell's strongest wavevector at the 42 temperatures below the peak: 0 0 0 at 42
its highest m there: 0.980

The lowest order after its own relaxation in r²SCAN+U+D4, polymorph S703
state         atoms  volume (Å³ an atom)  space group  E (eV)         gap (eV)  moments (μB)
lowest order  48     32.951               P-1          -268010.27966  1.621     Fe +4.04,-4.04



Our DFT code, the lowest of the runs with spin–orbit coupling, polymorph S703. Fully relativistic potentials give this energy a zero of its own.
r²SCAN+U gives a shell that isn't half full too little orbital moment, in an f shell by several times, so its orbital and total moments here are unreliable
Magnetization: |M| = 0.0000 μB,  M = (-0.0000, +0.0000, +0.0000) μB
E sigma→0 (E₀):  -267388.650147 eV
--- Hubbard shell moments (per corrected site; Tr N in electrons; μ in μ_B) ---
  shell 0 (Fe): Tr N=5.9360  μ_S=(+3.1385, -1.2509, -2.2111)  μ_L=(+0.0573, -0.0225, -0.0400)  μ=(+3.1958, -1.2734, -2.2510)
  shell 1 (Fe): Tr N=5.9360  μ_S=(-3.1385, +1.2509, +2.2111)  μ_L=(-0.0573, +0.0225, +0.0400)  μ=(-3.1958, +1.2734, +2.2510)

Classical Monte Carlo on the fitted couplings, with an anisotropy of 0.0000, 0.1653, 0.2127 meV a spin (the principal values over the cell's 2 spins), polymorph S703. The order parameter m is the root of the spins' share in their strongest wavevector, and the other columns are the largest cell's. χ is from the net moment's mean square with nothing subtracted, so in a cell with a net moment it grows with the cell
T (K)  m, 432 spins  m, 1024 spins  m, 3456 spins  C (k_B a spin)  χ (μB/T a spin)  net moment / saturation  wavevector
0.988  0.926         0.926          0.926          1.20            0.182            0.003                    0 0 0
1.31   0.898         0.897          0.897          1.06            0.18             0.004                    0 0 0
1.74   0.854         0.853          0.852          1.34            0.188            0.005                    0 0 0
2.15   0.799         0.799          0.798          1.35            0.189            0.005                    0 0 0
2.86   0.623         0.620          0.616          2.46            0.229            0.007                    0 0 0
3.79   0.212         0.146          0.093          0.91            0.229            0.008                    0.083 0.083 0
5      0.176         0.124          0.074          0.64            0.24             0.009                    0 0.083 0
6.22   0.166         0.116          0.067          0.46            0.229            0.010                    0 0.167 0

Peaks in that Monte Carlo, polymorph S703
spins  peak of m's variance (K)  maximum of smoothed C (K)  its height (k_B a spin)
432    3.18                      3.06                       2.13
1024   3.21                      3.06                       2.12
3456   3.09                      2.86                       2.36
peak of m's variance for 8 sets of couplings drawn from the fit's errors, each cooled through half as many temperatures, 432 spins (K): 3.28, 3.08, 3.16, 3.19, 3.2, 3.14, 3.17, 3.22
their standard deviation (K): 0.06
m at the lowest temperature (0.319 K), from the smallest cell to the largest: 0.978, 0.978, 0.978
the largest cell's strongest wavevector at the 34 temperatures below the peak: 0 0 0 at 34
its highest m there: 0.978

Our DFT code, high-frequency dielectric tensor by linear response in HSE06, polymorph S703, and the hybrid's share of exact exchange
  4.038    0.118   -0.145
  0.118    3.973   -0.094
 -0.145   -0.094    4.051
3 / trace = 3 / 12.062 = 0.249
Our DFT code warned that the k-mesh looks too coarse for this response.

On the structure relaxed in r2SCAN+EpsX+D4, polymorph S703 (48 atoms, P-1, 33.65 Å³ an atom). The gaps are between the points of a coarse k-mesh, and so are upper limits
method and order                E (eV)         gap (eV)  net moment (μB)  moments (μB)
r2SCAN+EpsX+D4, lowest order    -267955.39743  3.695     0.0              Fe +4.13,-4.13
r2SCAN+EpsX+D4, parallel spins  -267955.39561  3.65      10.0             Fe +4.13,+4.13
HSE06+D4, lowest order          -267619.12973  2.534     0.0              Fe +4.05,-4.05

The lowest order's own cell after that relaxation, and its moments over 0.3 μB, polymorph S703
a =  11.9541  -0.0690   0.0610  (Å; length 11.954)
b =   2.7322  11.8560  -0.0950  (Å; length 12.167)
c =   4.4039   4.3965  11.3631  (Å; length 12.955)
element  fractional position   moment (μB)
Fe       0.8763 0.1034 0.2529  +4.13
Fe       0.1240 0.8971 0.7469  -4.13

### Limits

An order is the lowest only among the collinear ones that were tried, and on the one state of the open shells that they started from. Any temperature is for classical spins with fitted couplings. For an open f shell that isn't half filled, those leave out the shell's large anisotropy, and the temperature is no prediction.

## Thermal expansion and heat capacity of polymorph S703

The phonons here are calculated in the learned interatomic potential that was used for the structure search.

A harmonic crystal doesn't expand. A real one does because its frequencies change with strain, so that straining it can lower the phonons' free energy at the cost of some elastic energy. Two routes are taken. The first expands to first order about the static structure, which gives every direction. The second finds the least of the free energy over several volumes, which also gives the bulk modulus against temperature, but it keeps the static shape of the cell at each volume. Neither includes the change of frequency that the phonons' own amplitudes bring.

### Polymorph S703

The structure (P-1, 48 atoms) was taken from DFT and relaxed again in the learned potential, since phonons need a structure at rest in the forces that are used. Its volume went from 31.792 to 31.459 Å³ per atom, a change of −1.0%, and the furthest that an atom moved within the cell was 0.061 Å. The conventional cell is then a = 11.613, b = 11.980 and c = 12.726 Å, with α = 65.4°, β = 70.5° and γ = 76.9°.

The force constants come from moving each of the 48 atoms of the primitive cell by ±0.02 Å along three axes, in a supercell of 192 atoms whose shortest repeat is 18.5 Å. On a mesh of 8×8×6 wave vectors, which avoids Γ, the frequencies reach 9.45 THz and average 2.61 THz. The lowest is 0.03 THz, so none is imaginary.

The mesh's modes are spread as follows, per atom of the crystal. Each mode is divided among the elements by their shares of its kinetic energy.

| Frequency (THz) | All | Cl | Sc | Fe | Br | Tl |
| --- | --- | --- | --- | --- | --- | --- |
| 0.00 to 0.32 | 0.0090 | 0.0002 | 0.0001 | 0.0002 | 0.0030 | 0.0055 |
| 0.32 to 0.63 | 0.1172 | 0.0017 | 0.0011 | 0.0015 | 0.0326 | 0.0804 |
| 0.63 to 0.95 | 0.3634 | 0.0030 | 0.0014 | 0.0020 | 0.0620 | 0.2950 |
| 0.95 to 1.26 | 0.3758 | 0.0031 | 0.0015 | 0.0020 | 0.0680 | 0.3012 |
| 1.26 to 1.58 | 0.2526 | 0.0046 | 0.0015 | 0.0028 | 0.1155 | 0.1282 |
| 1.58 to 1.89 | 0.3241 | 0.0078 | 0.0023 | 0.0032 | 0.1936 | 0.1172 |
| 1.89 to 2.21 | 0.2401 | 0.0126 | 0.0033 | 0.0020 | 0.1821 | 0.0401 |
| 2.21 to 2.52 | 0.1083 | 0.0074 | 0.0017 | 0.0020 | 0.0853 | 0.0119 |
| 2.52 to 2.84 | 0.1264 | 0.0126 | 0.0007 | 0.0011 | 0.1069 | 0.0051 |
| 2.84 to 3.15 | 0.1662 | 0.0097 | 0.0035 | 0.0022 | 0.1448 | 0.0061 |
| 3.15 to 3.47 | 0.1372 | 0.0078 | 0.0034 | 0.0044 | 0.1192 | 0.0024 |
| 3.47 to 3.78 | 0.1941 | 0.0257 | 0.0015 | 0.0080 | 0.1562 | 0.0027 |
| 3.78 to 4.10 | 0.0856 | 0.0178 | 0.0020 | 0.0038 | 0.0610 | 0.0010 |
| 4.10 to 4.41 | 0.0833 | 0.0289 | 0.0013 | 0.0006 | 0.0518 | 0.0007 |
| 4.41 to 4.73 | 0.0007 | 0.0005 | 0.0000 | 0.0000 | 0.0001 | 0.0000 |
| 4.73 to 5.04 | 0.0410 | 0.0331 | 0.0003 | 0.0004 | 0.0070 | 0.0003 |
| 5.04 to 5.36 | 0.0717 | 0.0147 | 0.0063 | 0.0041 | 0.0465 | 0.0002 |
| 5.36 to 5.67 | 0.0463 | 0.0073 | 0.0029 | 0.0218 | 0.0139 | 0.0005 |
| 5.67 to 5.99 | 0.0174 | 0.0009 | 0.0006 | 0.0108 | 0.0050 | 0.0002 |
| 5.99 to 6.30 | 0.0837 | 0.0120 | 0.0114 | 0.0312 | 0.0285 | 0.0006 |
| 6.30 to 6.62 | 0.0309 | 0.0009 | 0.0012 | 0.0200 | 0.0084 | 0.0003 |
| 6.93 to 7.25 | 0.0061 | 0.0001 | 0.0049 | 0.0001 | 0.0010 | 0.0000 |
| 7.25 to 7.56 | 0.0356 | 0.0006 | 0.0278 | 0.0008 | 0.0061 | 0.0002 |
| 8.82 to 9.14 | 0.0330 | 0.0128 | 0.0191 | 0.0001 | 0.0008 | 0.0001 |
| 9.14 to 9.45 | 0.0503 | 0.0242 | 0.0252 | 0.0002 | 0.0006 | 0.0001 |

#### Heat capacity and entropy

With x = hν/kT, a mode adds k·x²eˣ/(eˣ − 1)² to the heat capacity, k[x/(eˣ − 1) − ln(1 − e⁻ˣ)] to the entropy, and hν/2 + kT ln(1 − e⁻ˣ) to the free energy. These are averaged over the mesh, and given per atom. The mean square frequency is 10.55 THz², which corresponds to a Debye temperature of (h/k)·√(5⟨ν²⟩/3) = 201 K.

| T (K) | Free energy (meV) | Energy (meV) | Entropy (k) | Cv (k) | Cv (J/(g K)) |
| --- | --- | --- | --- | --- | --- |
| 0 | 16.16 | 16.16 | 0.0000 | 0.0000 | 0.0000 |
| 30 | 15.29 | 17.70 | 0.9292 | 1.3381 | 0.0966 |
| 40 | 14.30 | 19.00 | 1.3637 | 1.6817 | 0.1213 |
| 50 | 12.95 | 20.57 | 1.7678 | 1.9374 | 0.1398 |
| 75 | 8.17 | 25.22 | 2.6382 | 2.3400 | 0.1688 |
| 100 | 1.70 | 30.52 | 3.3444 | 2.5593 | 0.1847 |
| 125 | −6.15 | 36.19 | 3.9305 | 2.6888 | 0.1940 |
| 150 | −15.17 | 42.07 | 4.4285 | 2.7704 | 0.1999 |
| 200 | −36.07 | 54.23 | 5.2397 | 2.8619 | 0.2065 |
| 250 | −60.08 | 66.67 | 5.8838 | 2.9085 | 0.2099 |
| 300 | −86.62 | 79.27 | 6.4166 | 2.9351 | 0.2118 |
| 350 | −115.27 | 91.95 | 6.8704 | 2.9517 | 0.2130 |
| 400 | −145.74 | 104.69 | 7.2653 | 2.9627 | 0.2138 |
| 450 | −177.81 | 117.48 | 7.6148 | 2.9703 | 0.2143 |
| 500 | −211.30 | 130.29 | 7.9280 | 2.9758 | 0.2147 |
| 600 | −282.03 | 155.96 | 8.4712 | 2.9830 | 0.2152 |
| 700 | −357.07 | 181.69 | 8.9314 | 2.9874 | 0.2156 |
| 800 | −435.79 | 207.45 | 9.3305 | 2.9902 | 0.2158 |
| 900 | −517.74 | 233.22 | 9.6829 | 2.9922 | 0.2159 |
| 1000 | −602.56 | 259.01 | 9.9982 | 2.9936 | 0.2160 |

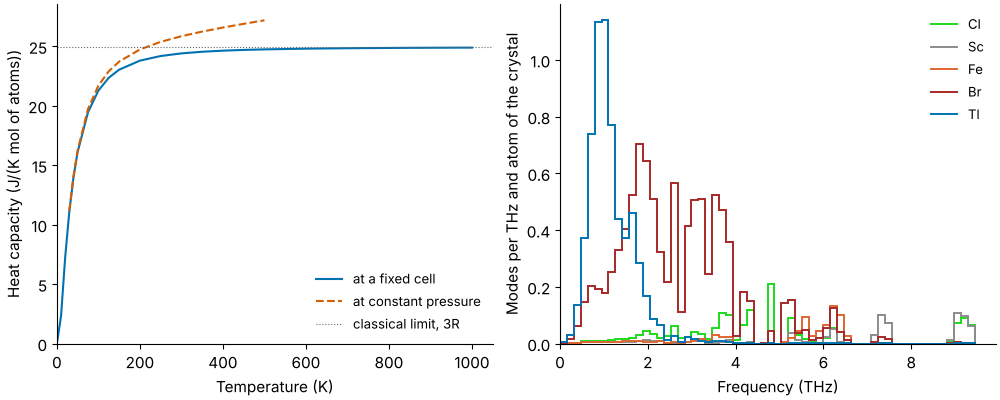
The lattice's heat capacity in S703 (left), and the density of the phonons from which it comes, divided among the elements by their shares of each mode's kinetic energy (right). The curve at constant pressure ends before the strain from warming passes 1.7% in the mean or 3% in one direction.

#### Stiffness

The cell was strained by ±0.6% in each of the six Voigt directions, with shears as engineering strains, and its atoms were relaxed each time. x, y and z are the Cartesian axes in which the conventional cell's unit vectors are a = (1.000, 0.000, 0.000), b = (0.227, 0.974, 0.000), c = (0.334, 0.349, 0.876). Stresses are in GPa, and positive in tension.

| Strain | xx | yy | zz | yz | xz | xy | Energy (meV/atom) | Largest shift (Å) |
| --- | --- | --- | --- | --- | --- | --- | --- | --- |
| +xx | 0.169 | 0.092 | 0.091 | 0.006 | −0.022 | 0.025 | 0.104 | 0.021 |
| −xx | −0.180 | −0.098 | −0.097 | −0.008 | 0.024 | −0.028 | 0.108 | 0.021 |
| +yy | 0.091 | 0.176 | 0.085 | −0.007 | −0.011 | 0.019 | 0.107 | 0.015 |
| −yy | −0.099 | −0.187 | −0.092 | 0.009 | 0.011 | −0.023 | 0.112 | 0.017 |
| +zz | 0.091 | 0.085 | 0.184 | −0.001 | −0.016 | 0.002 | 0.112 | 0.020 |
| −zz | −0.097 | −0.092 | −0.195 | 0.003 | 0.017 | −0.003 | 0.114 | 0.019 |
| +yz | 0.007 | −0.009 | −0.004 | 0.033 | −0.001 | −0.005 | 0.023 | 0.013 |
| −yz | −0.007 | 0.007 | 0.001 | −0.032 | 0.001 | 0.004 | 0.019 | 0.013 |
| +xz | −0.023 | −0.012 | −0.018 | 0.000 | 0.062 | −0.007 | 0.037 | 0.009 |
| −xz | 0.022 | 0.011 | 0.015 | 0.000 | −0.063 | 0.007 | 0.040 | 0.009 |
| +xy | 0.025 | 0.019 | 0.001 | −0.004 | −0.007 | 0.048 | 0.028 | 0.011 |
| −xy | −0.028 | −0.023 | −0.003 | 0.005 | 0.007 | −0.048 | 0.032 | 0.010 |

Each column of the stiffness is the difference between two such stresses over 0.012. So C₁₁ = (0.169 − (−0.180))/0.012 = 29.1 GPa. Making the matrix symmetric and giving it the relaxed structure's symmetry changes no entry by more than 0.1 GPa.

| C (GPa) | xx | yy | zz | yz | xz | xy |
| --- | --- | --- | --- | --- | --- | --- |
| xx | 29.1 | 15.8 | 15.7 | 1.1 | −3.8 | 4.4 |
| yy | 15.8 | 30.2 | 14.8 | −1.3 | −1.9 | 3.5 |
| zz | 15.7 | 14.8 | 31.6 | −0.4 | −2.7 | 0.4 |
| yz | 1.1 | −1.3 | −0.4 | 5.4 | −0.1 | −0.8 |
| xz | −3.8 | −1.9 | −2.7 | −0.1 | 10.4 | −1.2 |
| xy | 4.4 | 3.5 | 0.4 | −0.8 | −1.2 | 8.0 |

Its least eigenvalue is 4.6 GPa, so it resists every strain. Its inverse is the compliance S, and one over the sum of S's upper left nine entries is the static bulk modulus under even pressure, 18.7 GPa.

#### Grüneisen parameters

The force constants were calculated again in each of the twelve strained cells. A mode with eigenvector e and angular frequency ω then has γᵢ = −⟨e|∂D/∂εᵢ|e⟩/(2ω²) = −∂ln ω/∂εᵢ, where D is the dynamical matrix, and its volume parameter is the mean of γ along x, y and z. The optical modes at Γ are these. Modes within 0.005 THz share their mean. No separate long-range electric term is added to the phonons, so the splitting of longitudinal from transverse optical modes is missing at Γ and rough near it.

| Mode | THz | Mostly | γ xx | γ yy | γ zz | γ volume |
| --- | --- | --- | --- | --- | --- | --- |
| 4 | 0.34 | Tl 63% | −8.78 | −6.04 | 4.05 | −3.59 |
| 5 | 0.51 | Tl 56% | −0.91 | 2.69 | 4.65 | 2.14 |
| 6 | 0.55 | Tl 65% | 2.82 | −0.19 | 2.67 | 1.77 |
| 7 | 0.64 | Tl 72% | 1.45 | 1.77 | 3.84 | 2.35 |
| 8 | 0.68 | Tl 64% | 1.26 | 0.63 | 3.75 | 1.88 |
| 9 | 0.70 | Tl 86% | 3.13 | 2.27 | 3.75 | 3.05 |
| 10 | 0.71 | Tl 80% | 0.80 | 2.25 | 3.73 | 2.26 |
| 11 | 0.74 | Tl 74% | 1.62 | 1.71 | 4.25 | 2.53 |
| 12 | 0.74 | Tl 95% | 1.62 | 1.71 | 4.25 | 2.53 |
| 13 | 0.76 | Tl 67% | 2.37 | 2.97 | 3.55 | 2.96 |
| 14 | 0.78 | Tl 76% | 2.68 | 2.03 | 2.63 | 2.45 |
| 15 | 0.83 | Tl 84% | 2.45 | 2.00 | 3.25 | 2.57 |
| 16 | 0.84 | Tl 90% | 2.92 | 2.69 | 3.77 | 3.13 |
| 17 | 0.86 | Tl 88% | 2.31 | 1.76 | 1.92 | 2.00 |
| 18 | 0.87 | Tl 92% | 2.11 | 2.10 | 4.11 | 2.77 |
| 19 | 0.87 | Tl 92% | 2.11 | 2.10 | 4.11 | 2.77 |
| 20 | 0.87 | Tl 82% | 2.11 | 2.10 | 4.11 | 2.77 |
| 21 | 0.89 | Tl 88% | 2.29 | 1.50 | 2.87 | 2.22 |
| 22 | 0.90 | Tl 87% | 2.04 | 2.57 | 2.64 | 2.42 |
| 23 | 0.92 | Tl 83% | 1.79 | 1.23 | 2.19 | 1.74 |
| 24 | 0.96 | Tl 90% | 1.67 | 2.40 | 2.61 | 2.23 |
| 25 | 0.96 | Tl 85% | 1.67 | 2.40 | 2.61 | 2.23 |
| 26 | 0.97 | Tl 91% | 3.09 | 2.60 | 2.51 | 2.73 |
| 27 | 0.98 | Tl 89% | 2.01 | 1.77 | 2.94 | 2.24 |
| 28 | 1.00 | Tl 84% | 1.78 | 2.20 | 2.63 | 2.20 |
| 29 | 1.01 | Tl 94% | 3.34 | 5.80 | 5.34 | 4.83 |
| 30 | 1.02 | Tl 86% | 3.08 | 1.46 | 2.14 | 2.22 |
| 31 | 1.04 | Tl 89% | 1.18 | 2.56 | 3.44 | 2.40 |
| 32 | 1.09 | Tl 88% | 1.57 | 1.67 | 3.25 | 2.16 |
| 33 | 1.10 | Tl 88% | 1.57 | 1.67 | 3.25 | 2.16 |
| 34 | 1.10 | Tl 84% | 1.58 | 1.47 | 1.69 | 1.58 |
| 35 | 1.13 | Tl 83% | 2.43 | 1.73 | 2.23 | 2.13 |
| 36 | 1.16 | Tl 84% | 2.00 | 3.26 | 2.49 | 2.59 |
| 37 | 1.16 | Tl 75% | 2.00 | 3.26 | 2.49 | 2.59 |
| 38 | 1.18 | Tl 74% | 2.13 | 2.10 | 2.36 | 2.20 |
| 39 | 1.19 | Tl 66% | 2.13 | 2.10 | 2.36 | 2.20 |
| 40 | 1.22 | Tl 73% | 2.45 | 1.72 | 2.19 | 2.12 |
| 41 | 1.23 | Tl 64% | 1.74 | 1.16 | 2.27 | 1.73 |
| 42 | 1.27 | Tl 84% | 2.15 | 2.25 | 2.48 | 2.29 |
| 43 | 1.27 | Br 54% | 2.15 | 2.25 | 2.48 | 2.29 |
| 44 | 1.29 | Tl 82% | 1.89 | 1.04 | 1.96 | 1.63 |
| 45 | 1.38 | Br 55% | 1.96 | 2.75 | 2.36 | 2.36 |
| 46 | 1.39 | Br 59% | 1.06 | 1.34 | 2.18 | 1.53 |
| 47 | 1.42 | Br 52% | 3.70 | 2.52 | 4.66 | 3.63 |
| 48 | 1.44 | Br 60% | 0.69 | 1.55 | 3.09 | 1.78 |
| 49 | 1.46 | Br 60% | 2.87 | 2.24 | 3.56 | 2.89 |
| 50 | 1.46 | Br 61% | 2.60 | 2.39 | 2.81 | 2.60 |
| 51 | 1.51 | Tl 49% | 2.38 | 2.77 | 2.32 | 2.49 |
| 52 | 1.53 | Br 61% | 2.74 | 2.65 | 2.42 | 2.60 |
| 53 | 1.56 | Tl 64% | 1.97 | 1.82 | 2.00 | 1.93 |
| 54 | 1.57 | Br 63% | 3.91 | 2.86 | 2.85 | 3.21 |
| 55 | 1.59 | Tl 66% | 2.07 | 2.55 | 2.80 | 2.47 |
| 56 | 1.60 | Tl 59% | 2.07 | 2.55 | 2.80 | 2.47 |
| 57 | 1.61 | Tl 60% | 2.65 | 2.30 | 2.18 | 2.38 |
| 58 | 1.65 | Br 52% | 2.58 | 0.75 | 2.09 | 1.81 |
| 59 | 1.67 | Br 77% | 3.26 | 0.82 | 1.96 | 2.02 |
| 60 | 1.69 | Tl 51% | 1.98 | 2.24 | 2.75 | 2.32 |
| 61 | 1.70 | Tl 53% | 2.64 | 3.02 | 2.28 | 2.65 |
| 62 | 1.71 | Tl 68% | 1.85 | 1.86 | 1.30 | 1.67 |
| 63 | 1.75 | Br 67% | 2.25 | 2.07 | 2.45 | 2.26 |
| 64 | 1.80 | Br 72% | 0.61 | 1.22 | 1.15 | 0.99 |
| 65 | 1.81 | Br 79% | 2.14 | 1.64 | 2.66 | 2.15 |
| 66 | 1.82 | Br 75% | 1.75 | 1.48 | 2.41 | 1.88 |
| 67 | 1.83 | Br 73% | 2.16 | 2.63 | 1.80 | 2.20 |
| 68 | 1.84 | Br 64% | 0.68 | 0.47 | 1.45 | 0.87 |
| 69 | 1.87 | Br 57% | 2.50 | 2.95 | 2.09 | 2.51 |
| 70 | 1.87 | Br 72% | 2.50 | 2.95 | 2.09 | 2.51 |
| 71 | 1.91 | Br 73% | 1.94 | 1.90 | 1.31 | 1.72 |
| 72 | 1.92 | Br 82% | 2.04 | 2.22 | 2.98 | 2.41 |
| 73 | 1.93 | Br 60% | 1.45 | 2.20 | 1.46 | 1.70 |
| 74 | 1.95 | Br 57% | 1.58 | 1.63 | 1.87 | 1.69 |
| 75 | 1.96 | Br 75% | 2.27 | 1.53 | 1.50 | 1.77 |
| 76 | 1.99 | Br 78% | 1.79 | 1.25 | 2.64 | 1.89 |
| 77 | 2.03 | Br 72% | 2.15 | 1.95 | 2.54 | 2.21 |
| 78 | 2.13 | Br 82% | 1.48 | 2.05 | 1.92 | 1.82 |
| 79 | 2.16 | Br 84% | 0.50 | 0.84 | 1.78 | 1.04 |
| 80 | 2.17 | Br 82% | 1.20 | 1.40 | 2.12 | 1.57 |
| 81 | 2.19 | Br 83% | 0.96 | 0.92 | 1.60 | 1.16 |
| 82 | 2.22 | Br 80% | 0.98 | 1.10 | 1.10 | 1.06 |
| 83 | 2.22 | Br 80% | 0.92 | 0.51 | 0.86 | 0.76 |
| 84 | 2.29 | Br 81% | 1.01 | 1.13 | 1.88 | 1.34 |
| 85 | 2.49 | Br 89% | 1.63 | 1.28 | 1.24 | 1.38 |
| 86 | 2.51 | Br 77% | 1.55 | 1.61 | 1.27 | 1.47 |
| 87 | 2.54 | Br 93% | 1.34 | 1.06 | 1.67 | 1.36 |
| 88 | 2.59 | Br 85% | 1.04 | 2.43 | 0.62 | 1.36 |
| 89 | 2.61 | Br 79% | 1.15 | 1.74 | 1.37 | 1.42 |
| 90 | 2.65 | Br 83% | 1.54 | 2.41 | 1.19 | 1.71 |
| 91 | 2.67 | Br 89% | 1.52 | 2.19 | 1.74 | 1.82 |
| 92 | 2.72 | Br 82% | 1.47 | 2.41 | 1.20 | 1.69 |
| 93 | 2.88 | Br 90% | 2.02 | 1.87 | 1.67 | 1.85 |
| 94 | 2.92 | Br 87% | 2.29 | 1.89 | 1.41 | 1.86 |
| 95 | 2.96 | Br 90% | 2.20 | 2.13 | 1.49 | 1.94 |
| 96 | 2.96 | Br 93% | 2.20 | 2.13 | 1.49 | 1.94 |
| 97 | 3.02 | Br 82% | 1.29 | 1.06 | 1.29 | 1.21 |
| 98 | 3.08 | Br 88% | 0.84 | 1.09 | 0.83 | 0.92 |
| 99 | 3.09 | Br 82% | 1.36 | 1.39 | 1.55 | 1.43 |
| 100 | 3.11 | Br 89% | 1.48 | 1.29 | 1.30 | 1.36 |
| 101 | 3.18 | Br 87% | 1.45 | 1.15 | 1.08 | 1.23 |
| 102 | 3.22 | Br 94% | 0.97 | 1.02 | 0.79 | 0.93 |
| 103 | 3.22 | Br 89% | 0.97 | 1.02 | 0.79 | 0.93 |
| 104 | 3.26 | Br 91% | 0.72 | 1.07 | 0.58 | 0.79 |
| 105 | 3.27 | Br 82% | 1.20 | 0.90 | 0.83 | 0.98 |
| 106 | 3.33 | Br 84% | 0.51 | 0.96 | 0.84 | 0.77 |
| 107 | 3.47 | Br 93% | 1.31 | 1.01 | 1.05 | 1.13 |
| 108 | 3.54 | Br 86% | 0.90 | 0.69 | 0.74 | 0.78 |
| 109 | 3.54 | Br 87% | 0.90 | 0.69 | 0.74 | 0.78 |
| 110 | 3.56 | Br 74% | 1.08 | 0.96 | 1.21 | 1.08 |
| 111 | 3.57 | Br 85% | 0.69 | 1.09 | 1.18 | 0.99 |
| 112 | 3.58 | Br 57% | 0.69 | 1.09 | 1.18 | 0.99 |
| 113 | 3.68 | Br 92% | 0.94 | 0.68 | 0.75 | 0.79 |
| 114 | 3.71 | Br 61% | 1.00 | 1.04 | 1.04 | 1.03 |
| 115 | 3.73 | Br 89% | 0.94 | 0.70 | 0.91 | 0.85 |
| 116 | 3.75 | Br 86% | 1.11 | 1.12 | 1.07 | 1.10 |
| 117 | 3.79 | Br 78% | 0.79 | 0.94 | 0.84 | 0.86 |
| 118 | 3.81 | Br 76% | 0.63 | 0.62 | 1.00 | 0.75 |
| 119 | 3.88 | Br 63% | 0.74 | 0.62 | 1.05 | 0.80 |
| 120 | 3.92 | Br 62% | 0.58 | 0.56 | 1.13 | 0.76 |
| 121 | 4.15 | Br 58% | 1.10 | 0.41 | 1.21 | 0.91 |
| 122 | 4.22 | Br 81% | 1.36 | 0.54 | 1.17 | 1.02 |
| 123 | 4.29 | Cl 49% | 1.05 | 0.72 | 1.02 | 0.93 |
| 124 | 4.32 | Br 62% | 1.24 | 0.60 | 0.98 | 0.94 |
| 125 | 4.73 | Cl 82% | 0.83 | 0.80 | 1.02 | 0.88 |
| 126 | 4.76 | Cl 80% | 0.80 | 0.78 | 0.96 | 0.85 |
| 127 | 5.16 | Br 96% | 0.72 | 0.90 | 0.79 | 0.80 |
| 128 | 5.25 | Br 80% | 0.63 | 0.82 | 0.76 | 0.73 |
| 129 | 5.27 | Cl 42% | 0.68 | 0.89 | 0.80 | 0.79 |
| 130 | 5.41 | Cl 41% | 0.65 | 0.86 | 0.87 | 0.79 |
| 131 | 5.49 | Fe 58% | 0.91 | 0.90 | 0.69 | 0.83 |
| 132 | 5.56 | Fe 63% | 0.94 | 0.86 | 0.56 | 0.79 |
| 133 | 6.00 | Fe 70% | 0.72 | 0.33 | 0.86 | 0.64 |
| 134 | 6.14 | Fe 68% | 0.66 | 0.36 | 0.81 | 0.61 |
| 135 | 6.14 | Br 41% | 0.66 | 0.36 | 0.81 | 0.61 |
| 136 | 6.20 | Br 36% | 0.35 | 0.71 | 0.57 | 0.54 |
| 137 | 6.26 | Fe 47% | 0.18 | 0.88 | 0.36 | 0.47 |
| 138 | 6.38 | Fe 68% | 0.28 | 0.72 | 0.55 | 0.52 |
| 139 | 7.25 | Sc 80% | 0.88 | 0.64 | 0.69 | 0.74 |
| 140 | 7.40 | Sc 77% | 0.83 | 0.59 | 0.58 | 0.67 |
| 141 | 9.02 | Sc 59% | 0.60 | 0.42 | 0.66 | 0.56 |
| 142 | 9.02 | Sc 58% | 0.60 | 0.42 | 0.66 | 0.56 |
| 143 | 9.22 | Cl 52% | 0.55 | 0.43 | 0.63 | 0.53 |
| 144 | 9.30 | Cl 50% | 0.56 | 0.48 | 0.54 | 0.53 |

Over the whole mesh, with the branches numbered by frequency at each wave vector:

| Branch | Range (THz) | Mean γ | Its standard deviation | Heat capacity at 300 K (k) | Mostly |
| --- | --- | --- | --- | --- | --- |
| 1 | 0.03 to 0.53 | 2.06 | 0.91 | 0.989 | Tl 64% |
| 2 | 0.09 to 0.56 | 2.12 | 0.80 | 0.994 | Tl 67% |
| 3 | 0.17 to 0.58 | 1.62 | 1.18 | 0.999 | Tl 68% |
| 4 | 0.35 to 0.61 | 2.00 | 1.13 | 0.999 | Tl 69% |
| 5 | 0.49 to 0.64 | 2.28 | 0.58 | 0.999 | Tl 70% |
| 6 | 0.53 to 0.67 | 2.32 | 0.49 | 0.999 | Tl 71% |
| 7 | 0.57 to 0.70 | 2.35 | 0.39 | 0.999 | Tl 72% |
| 8 | 0.63 to 0.72 | 2.53 | 0.40 | 0.999 | Tl 75% |
| 9 | 0.65 to 0.73 | 2.48 | 0.48 | 0.999 | Tl 75% |
| 10 | 0.68 to 0.75 | 2.46 | 0.45 | 0.999 | Tl 76% |
| 11 | 0.71 to 0.77 | 2.47 | 0.47 | 0.999 | Tl 78% |
| 12 | 0.72 to 0.79 | 2.50 | 0.44 | 0.999 | Tl 79% |
| 13 | 0.74 to 0.80 | 2.54 | 0.46 | 0.999 | Tl 80% |
| 14 | 0.77 to 0.82 | 2.51 | 0.35 | 0.999 | Tl 81% |
| 15 | 0.78 to 0.83 | 2.50 | 0.39 | 0.999 | Tl 82% |
| 16 | 0.80 to 0.85 | 2.57 | 0.36 | 0.999 | Tl 83% |
| 17 | 0.81 to 0.88 | 2.71 | 0.41 | 0.998 | Tl 84% |
| 18 | 0.84 to 0.88 | 2.66 | 0.40 | 0.998 | Tl 84% |
| 19 | 0.85 to 0.90 | 2.59 | 0.42 | 0.998 | Tl 84% |
| 20 | 0.87 to 0.92 | 2.58 | 0.36 | 0.998 | Tl 85% |
| 21 | 0.88 to 0.93 | 2.64 | 0.36 | 0.998 | Tl 85% |
| 22 | 0.89 to 0.95 | 2.55 | 0.38 | 0.998 | Tl 86% |
| 23 | 0.90 to 0.96 | 2.55 | 0.38 | 0.998 | Tl 86% |
| 24 | 0.91 to 0.96 | 2.48 | 0.40 | 0.998 | Tl 87% |
| 25 | 0.92 to 0.99 | 2.42 | 0.42 | 0.998 | Tl 86% |
| 26 | 0.94 to 1.00 | 2.32 | 0.39 | 0.998 | Tl 86% |
| 27 | 0.96 to 1.02 | 2.27 | 0.38 | 0.998 | Tl 86% |
| 28 | 0.98 to 1.03 | 2.42 | 0.45 | 0.998 | Tl 85% |
| 29 | 0.99 to 1.07 | 2.43 | 0.47 | 0.998 | Tl 85% |
| 30 | 1.01 to 1.07 | 2.66 | 0.59 | 0.998 | Tl 85% |
| 31 | 1.02 to 1.08 | 2.35 | 0.37 | 0.998 | Tl 85% |
| 32 | 1.04 to 1.10 | 2.21 | 0.37 | 0.998 | Tl 84% |
| 33 | 1.05 to 1.12 | 2.27 | 0.33 | 0.997 | Tl 84% |
| 34 | 1.06 to 1.13 | 2.28 | 0.36 | 0.997 | Tl 84% |
| 35 | 1.08 to 1.15 | 2.29 | 0.29 | 0.997 | Tl 82% |
| 36 | 1.10 to 1.18 | 2.25 | 0.34 | 0.997 | Tl 81% |
| 37 | 1.11 to 1.20 | 2.23 | 0.32 | 0.997 | Tl 79% |
| 38 | 1.13 to 1.22 | 2.16 | 0.29 | 0.997 | Tl 75% |
| 39 | 1.15 to 1.25 | 2.17 | 0.29 | 0.997 | Tl 67% |
| 40 | 1.18 to 1.26 | 2.14 | 0.30 | 0.997 | Tl 68% |
| 41 | 1.21 to 1.28 | 2.19 | 0.27 | 0.997 | Tl 65% |
| 42 | 1.23 to 1.29 | 2.15 | 0.27 | 0.997 | Tl 65% |
| 43 | 1.24 to 1.31 | 2.21 | 0.27 | 0.997 | Tl 62% |
| 44 | 1.27 to 1.33 | 2.07 | 0.33 | 0.996 | Tl 64% |
| 45 | 1.29 to 1.38 | 2.04 | 0.36 | 0.996 | Tl 52% |
| 46 | 1.31 to 1.39 | 2.04 | 0.25 | 0.996 | Tl 51% |
| 47 | 1.31 to 1.42 | 2.20 | 0.29 | 0.996 | Tl 49% |
| 48 | 1.37 to 1.46 | 2.29 | 0.36 | 0.996 | Br 50% |
| 49 | 1.38 to 1.49 | 2.31 | 0.30 | 0.996 | Br 50% |
| 50 | 1.42 to 1.52 | 2.60 | 0.32 | 0.995 | Br 49% |
| 51 | 1.46 to 1.54 | 2.52 | 0.23 | 0.995 | Br 51% |
| 52 | 1.48 to 1.57 | 2.50 | 0.25 | 0.995 | Br 52% |
| 53 | 1.49 to 1.59 | 2.47 | 0.26 | 0.995 | Br 49% |
| 54 | 1.52 to 1.61 | 2.47 | 0.29 | 0.995 | Br 48% |
| 55 | 1.55 to 1.63 | 2.42 | 0.22 | 0.995 | Br 49% |
| 56 | 1.58 to 1.66 | 2.43 | 0.24 | 0.994 | Br 51% |
| 57 | 1.61 to 1.67 | 2.29 | 0.24 | 0.994 | Br 53% |
| 58 | 1.63 to 1.68 | 2.18 | 0.23 | 0.994 | Br 53% |
| 59 | 1.65 to 1.71 | 2.07 | 0.21 | 0.994 | Br 51% |
| 60 | 1.67 to 1.72 | 2.06 | 0.20 | 0.994 | Br 52% |
| 61 | 1.69 to 1.75 | 2.11 | 0.22 | 0.994 | Br 52% |
| 62 | 1.70 to 1.76 | 2.01 | 0.21 | 0.994 | Br 53% |
| 63 | 1.72 to 1.78 | 2.02 | 0.30 | 0.993 | Br 61% |
| 64 | 1.75 to 1.81 | 2.04 | 0.28 | 0.993 | Br 67% |
| 65 | 1.78 to 1.83 | 2.16 | 0.31 | 0.993 | Br 69% |
| 66 | 1.80 to 1.84 | 1.89 | 0.41 | 0.993 | Br 71% |
| 67 | 1.82 to 1.86 | 1.85 | 0.44 | 0.993 | Br 71% |
| 68 | 1.83 to 1.88 | 1.84 | 0.44 | 0.993 | Br 72% |
| 69 | 1.85 to 1.91 | 1.98 | 0.36 | 0.993 | Br 72% |
| 70 | 1.87 to 1.93 | 1.86 | 0.35 | 0.992 | Br 73% |
| 71 | 1.89 to 1.95 | 1.99 | 0.27 | 0.992 | Br 70% |
| 72 | 1.91 to 1.98 | 1.94 | 0.31 | 0.992 | Br 73% |
| 73 | 1.93 to 2.01 | 1.74 | 0.35 | 0.992 | Br 74% |
| 74 | 1.95 to 2.04 | 1.51 | 0.26 | 0.992 | Br 75% |
| 75 | 1.96 to 2.06 | 1.57 | 0.28 | 0.991 | Br 74% |
| 76 | 1.98 to 2.09 | 1.53 | 0.26 | 0.991 | Br 77% |
| 77 | 2.02 to 2.12 | 1.56 | 0.29 | 0.991 | Br 78% |
| 78 | 2.05 to 2.16 | 1.61 | 0.24 | 0.991 | Br 77% |
| 79 | 2.07 to 2.17 | 1.41 | 0.26 | 0.990 | Br 80% |
| 80 | 2.09 to 2.23 | 1.31 | 0.23 | 0.990 | Br 79% |
| 81 | 2.16 to 2.26 | 1.28 | 0.22 | 0.990 | Br 80% |
| 82 | 2.19 to 2.30 | 1.38 | 0.23 | 0.989 | Br 77% |
| 83 | 2.22 to 2.34 | 1.21 | 0.16 | 0.989 | Br 76% |
| 84 | 2.27 to 2.37 | 1.33 | 0.14 | 0.989 | Br 73% |
| 85 | 2.47 to 2.51 | 1.39 | 0.07 | 0.987 | Br 88% |
| 86 | 2.49 to 2.53 | 1.43 | 0.07 | 0.987 | Br 81% |
| 87 | 2.53 to 2.57 | 1.47 | 0.07 | 0.986 | Br 88% |
| 88 | 2.55 to 2.62 | 1.48 | 0.12 | 0.986 | Br 81% |
| 89 | 2.59 to 2.65 | 1.60 | 0.12 | 0.986 | Br 86% |
| 90 | 2.63 to 2.67 | 1.68 | 0.07 | 0.985 | Br 85% |
| 91 | 2.65 to 2.69 | 1.71 | 0.08 | 0.985 | Br 85% |
| 92 | 2.67 to 2.73 | 1.64 | 0.09 | 0.985 | Br 81% |
| 93 | 2.83 to 2.91 | 1.93 | 0.08 | 0.983 | Br 89% |
| 94 | 2.90 to 2.96 | 1.90 | 0.06 | 0.982 | Br 89% |
| 95 | 2.92 to 3.00 | 1.86 | 0.11 | 0.982 | Br 87% |
| 96 | 2.95 to 3.02 | 1.55 | 0.25 | 0.981 | Br 86% |
| 97 | 3.00 to 3.05 | 1.32 | 0.14 | 0.981 | Br 85% |
| 98 | 3.03 to 3.08 | 1.32 | 0.12 | 0.980 | Br 85% |
| 99 | 3.05 to 3.11 | 1.19 | 0.14 | 0.980 | Br 86% |
| 100 | 3.08 to 3.15 | 1.16 | 0.14 | 0.979 | Br 90% |
| 101 | 3.14 to 3.20 | 1.08 | 0.12 | 0.979 | Br 87% |
| 102 | 3.19 to 3.27 | 1.01 | 0.14 | 0.978 | Br 86% |
| 103 | 3.20 to 3.28 | 0.87 | 0.12 | 0.978 | Br 88% |
| 104 | 3.24 to 3.31 | 0.94 | 0.10 | 0.977 | Br 85% |
| 105 | 3.26 to 3.36 | 0.99 | 0.12 | 0.977 | Br 89% |
| 106 | 3.31 to 3.42 | 0.96 | 0.14 | 0.976 | Br 86% |
| 107 | 3.43 to 3.50 | 0.97 | 0.12 | 0.975 | Br 87% |
| 108 | 3.47 to 3.55 | 0.82 | 0.12 | 0.974 | Br 87% |
| 109 | 3.51 to 3.56 | 0.82 | 0.11 | 0.974 | Br 83% |
| 110 | 3.54 to 3.59 | 0.97 | 0.06 | 0.973 | Br 87% |
| 111 | 3.56 to 3.64 | 1.00 | 0.08 | 0.973 | Br 83% |
| 112 | 3.58 to 3.69 | 1.00 | 0.07 | 0.972 | Br 71% |
| 113 | 3.64 to 3.71 | 0.93 | 0.06 | 0.972 | Br 72% |
| 114 | 3.68 to 3.73 | 0.91 | 0.06 | 0.971 | Br 81% |
| 115 | 3.70 to 3.77 | 0.93 | 0.06 | 0.971 | Br 78% |
| 116 | 3.74 to 3.83 | 0.93 | 0.09 | 0.970 | Br 78% |
| 117 | 3.76 to 3.85 | 0.89 | 0.08 | 0.970 | Br 78% |
| 118 | 3.81 to 3.88 | 0.80 | 0.05 | 0.969 | Br 74% |
| 119 | 3.86 to 3.92 | 0.80 | 0.04 | 0.968 | Br 69% |
| 120 | 3.90 to 3.97 | 0.80 | 0.04 | 0.968 | Br 63% |
| 121 | 4.12 to 4.18 | 0.93 | 0.02 | 0.964 | Br 68% |
| 122 | 4.15 to 4.28 | 1.00 | 0.05 | 0.963 | Br 75% |
| 123 | 4.25 to 4.31 | 0.89 | 0.03 | 0.962 | Cl 51% |
| 124 | 4.29 to 4.40 | 0.96 | 0.03 | 0.961 | Br 60% |
| 125 | 4.72 to 4.77 | 0.88 | 0.01 | 0.953 | Cl 82% |
| 126 | 4.74 to 4.78 | 0.84 | 0.01 | 0.953 | Cl 80% |
| 127 | 5.14 to 5.20 | 0.78 | 0.01 | 0.945 | Br 93% |
| 128 | 5.19 to 5.25 | 0.78 | 0.01 | 0.944 | Br 90% |
| 129 | 5.27 to 5.34 | 0.79 | 0.01 | 0.942 | Cl 49% |
| 130 | 5.30 to 5.42 | 0.81 | 0.01 | 0.941 | Cl 37% |
| 131 | 5.46 to 5.59 | 0.82 | 0.02 | 0.937 | Fe 59% |
| 132 | 5.55 to 5.73 | 0.76 | 0.03 | 0.935 | Fe 57% |
| 133 | 5.96 to 6.05 | 0.62 | 0.02 | 0.927 | Fe 66% |
| 134 | 6.11 to 6.18 | 0.59 | 0.03 | 0.923 | Br 38% |
| 135 | 6.14 to 6.21 | 0.59 | 0.04 | 0.923 | Br 36% |
| 136 | 6.18 to 6.28 | 0.57 | 0.07 | 0.921 | Fe 41% |
| 137 | 6.22 to 6.39 | 0.43 | 0.05 | 0.919 | Fe 57% |
| 138 | 6.38 to 6.51 | 0.49 | 0.03 | 0.916 | Fe 65% |
| 139 | 7.22 to 7.37 | 0.73 | 0.01 | 0.894 | Sc 79% |
| 140 | 7.36 to 7.53 | 0.67 | 0.02 | 0.890 | Sc 77% |
| 141 | 8.96 to 9.08 | 0.57 | 0.01 | 0.844 | Sc 58% |
| 142 | 9.03 to 9.21 | 0.52 | 0.03 | 0.840 | Sc 57% |
| 143 | 9.16 to 9.28 | 0.56 | 0.02 | 0.837 | Cl 50% |
| 144 | 9.29 to 9.45 | 0.51 | 0.01 | 0.832 | Cl 50% |

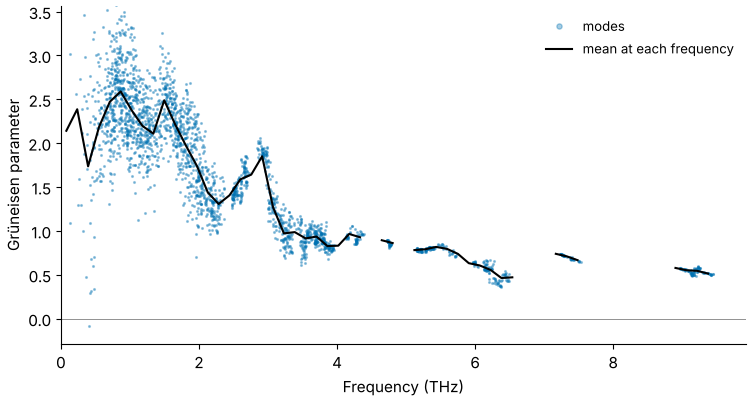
The volume Grüneisen parameters of 2,500 modes of S703 picked at random from the mesh, of which 12 lie outside the plot. A positive one softens as the crystal swells. Modes with a negative one hold 0.1% of the heat capacity at 300 K.

#### Expansion to first order

Warming at a fixed cell builds up a thermal pressure, positive in compression, whose slope with temperature is Σ c·γᵢ/V over the modes, where c is a mode's heat capacity. Letting the cell yield turns that into α = S·Σ c·γ/V. At 300 K, Cv = 2.9351 k per atom and V = 31.459 Å³ per atom, so Cv/V = 1.2882 MPa/K.

| Direction | γ, weighted by heat capacity | Thermal pressure's slope (MPa/K) | α (10⁻⁶/K) |
| --- | --- | --- | --- |
| xx | 1.572 | 2.025 | 24.25 |
| yy | 1.587 | 2.044 | 24.43 |
| zz | 1.928 | 2.484 | 56.72 |
| yz | −0.088 | −0.114 | −10.81 |
| xz | −0.066 | −0.085 | 23.57 |
| xy | 0.357 | 0.460 | 32.94 |

The first three add up to a volume coefficient of 105.4×10⁻⁶/K, and the shears are engineering strains. The tensor's principal values are 5.0, 39.9, 60.5×10⁻⁶/K. Zero-point motion alone swells the static cell by 0.50% in volume. The heat capacity at constant pressure adds T·V·α·C·α, which is 0.1738 k per atom at 300 K.

| T (K) | γ = αBV/Cv | α along a (10⁻⁶/K) | along b | along c | α volume | Volume over the static one (%) | Cp (J/(K mol of atoms)) |
| --- | --- | --- | --- | --- | --- | --- | --- |
| 30 | 1.895 | 10.17 | 17.86 | 37.35 | 59.48 | 0.586 | 11.179 |
| 40 | 1.819 | 13.64 | 21.68 | 42.93 | 71.78 | 0.652 | 14.081 |
| 50 | 1.760 | 16.09 | 24.23 | 46.44 | 80.00 | 0.728 | 16.256 |
| 75 | 1.666 | 19.64 | 27.73 | 51.09 | 91.45 | 0.944 | 19.737 |
| 100 | 1.615 | 21.42 | 29.36 | 53.27 | 96.98 | 1.180 | 21.695 |
| 125 | 1.586 | 22.43 | 30.23 | 54.47 | 100.02 | 1.427 | 22.905 |
| 150 | 1.567 | 23.04 | 30.74 | 55.19 | 101.86 | 1.680 | 23.714 |
| 200 | 1.547 | 23.72 | 31.29 | 55.97 | 103.85 | 2.194 | 24.733 |
| 250 | 1.536 | 24.05 | 31.56 | 56.36 | 104.84 | 2.716 | 25.376 |
| 300 | 1.530 | 24.25 | 31.70 | 56.58 | 105.39 | 3.242 | 25.849 |
| 350 | 1.527 | 24.37 | 31.79 | 56.72 | 105.74 | 3.770 | 26.238 |
| 400 | 1.524 | 24.44 | 31.85 | 56.81 | 105.96 | 4.299 | 26.578 |
| 450 | 1.523 | 24.50 | 31.89 | 56.87 | 106.12 | 4.830 | 26.891 |
| 500 | 1.522 | 24.54 | 31.92 | 56.91 | 106.23 | 5.360 | 27.185 |

Under 30 K the mesh is too coarse for the few modes that count. By 600 K the strain from warming has passed 1.7% in the mean or 3% in one direction, and a theory of first order gives no value.

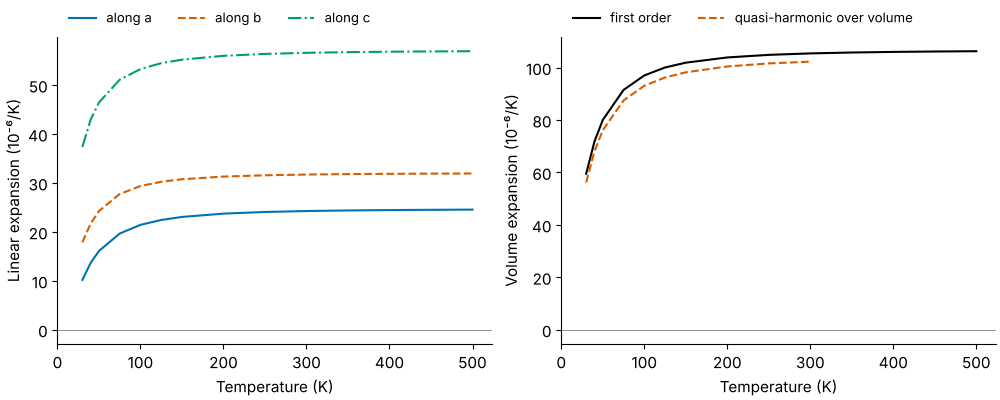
The coefficients of thermal expansion of S703, along the conventional cell's axes to first order (left) and of its volume (right). The first-order curves end before the strain from warming passes 1.7% in the mean or 3% in one direction. The quasi-harmonic curve ends where its least free energy leaves the volumes in the fit, or at 1,000 K.

#### The quasi-harmonic approximation over volume

At each of these volumes the cell's shape and the atoms were relaxed in the static potential, and the phonons were calculated again. Energies are in meV per atom, the static one being measured from the static minimum.

| Change (%) | Volume (Å³/atom) | Static energy | Static pressure (GPa) | Lowest mode (THz) | Mean (THz) | Phonons' free energy at 0 K | 300 K | 600 K | 900 K | In the fit |
| --- | --- | --- | --- | --- | --- | --- | --- | --- | --- | --- |
| −3.5 | 30.358 | 2.44 | 0.736 | 0.03 | 2.715 | 16.84 | −82.53 | −273.94 | −505.62 | yes |
| −2.0 | 30.830 | 0.77 | 0.403 | 0.03 | 2.668 | 16.55 | −84.23 | −277.30 | −510.66 | yes |
| −1.0 | 31.144 | 0.19 | 0.195 | 0.03 | 2.637 | 16.36 | −85.37 | −279.57 | −514.05 | yes |
| 0.0 | 31.459 | 0.00 | 0.000 | 0.03 | 2.606 | 16.16 | −86.62 | −282.03 | −517.74 | yes |
| 1.0 | 31.773 | 0.18 | −0.180 | 0.03 | 2.576 | 15.98 | −87.81 | −284.39 | −521.27 | yes |
| 2.0 | 32.088 | 0.70 | −0.349 | 0.03 | 2.549 | 15.81 | −88.89 | −286.54 | −524.48 | yes |
| 3.5 | 32.560 | 2.08 | −0.583 | 0.03 | 2.513 | 15.59 | −90.36 | −289.45 | −528.85 | yes |
| 5.0 | 33.032 | 4.11 | −0.792 | 0.02 | 2.474 | 15.35 | −92.34 | −293.38 | −534.73 | no |
| 7.0 | 33.661 | 7.71 | −1.031 | 0.01 | 2.423 | 15.03 | −94.83 | −298.32 | −542.12 | no |
| 9.5 | 34.447 | 13.36 | −1.273 | 0.02i | 2.376 | 14.74 | −97.37 | −303.35 | −549.65 | no |

Modes that are imaginary or under 0.1 THz are left out of the sums, and take their entropy with them. So the fit uses the longest run of volumes round the static one in which a real lowest mode keeps a third of its frequency, the share that is left out changes by under 0.05%, the cell relaxed, and the results lie on smooth curves.

The static energy is fitted by a third-order Birch–Murnaghan curve, which gives the calculated pressures within 0.01 GPa, and the phonons' free energy by a parabola, which misses it at 300 K by at most 0.089 meV per atom. Their sum F is least at the equilibrium volume. There B = V·∂²F/∂V², α = (∂s/∂V)/B with s the entropy, and Cp = Cv + T·V·B·α².

| T (K) | Volume (Å³/atom) | B (GPa) | α volume (10⁻⁶/K) | The same to first order | Cp (J/(K mol of atoms)) |
| --- | --- | --- | --- | --- | --- |
| 0 | 31.6145 | 18.6 | 0.0 | 0.0 | 0.000 |
| 50 | 31.6811 | 18.4 | 76.1 | 80.0 | 16.290 |
| 75 | 31.7466 | 18.2 | 87.4 | 91.5 | 19.725 |
| 100 | 31.8187 | 18.1 | 93.0 | 97.0 | 21.639 |
| 125 | 31.8941 | 17.9 | 96.2 | 100.0 | 22.808 |
| 150 | 31.9718 | 17.8 | 98.2 | 101.9 | 23.576 |
| 200 | 32.1309 | 17.5 | 100.4 | 103.8 | 24.516 |
| 250 | 32.2938 | 17.3 | 101.6 | 104.8 | 25.079 |
| 300 | 32.4590 | 17.0 | 102.2 | 105.4 | 25.472 |

By 350 K the least free energy has left the volumes in the fit, and no value is given.

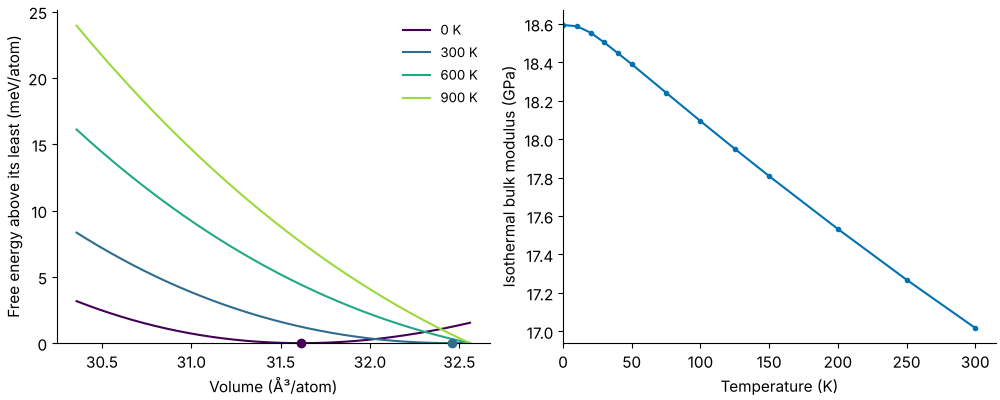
The fitted quasi-harmonic free energy of S703 against volume, each curve measured from its own lowest value, with a dot on each minimum that lies inside the range (left). The bulk modulus is the curvature at the minimum (right).

#### Error bars

The first-order calculation was repeated with a supercell of 144 atoms, a mesh of 6×6×6 and strains of ±1.0%. Its lowest mode is 0.20i THz. At 300 K the two runs give the following.

| Run | α along a (10⁻⁶/K) | along b | along c | α volume | γ = αBV/Cv | Static B (GPa) | Cp (J/(K mol of atoms)) | Entropy (J/(K mol of atoms)) |
| --- | --- | --- | --- | --- | --- | --- | --- | --- |
| Main | 24.25 | 31.70 | 56.58 | 105.39 | 1.53 | 18.71 | 25.85 | 53.35 |
| Repeated | 17.81 | 34.33 | 59.70 | 104.25 | 1.52 | 18.73 | 25.84 | 53.38 |

The fit over volume was repeated without an outer volume.

| Fit | B (GPa) | α volume (10⁻⁶/K) |
| --- | --- | --- |
| All volumes | 17.02 | 102.24 |
| Without the smallest | 18.59 | 89.06 |

| Value | Source | Arithmetic | Change |
| --- | --- | --- | --- |
| Volume expansion, first order (10⁻⁶/K) | supercell, mesh and strain | 104.25 − 105.39 | −1.14 |
| Volume expansion, first order (10⁻⁶/K) | the two theories | 102.24 − 105.39 | −3.15 |
| Volume expansion, quasi-harmonic over volume (10⁻⁶/K) | the two theories | 105.39 − 102.24 | 3.15 |
| Volume expansion, quasi-harmonic over volume (10⁻⁶/K) | the fit's range | 89.06 − 102.24 | −13.18 |
| Grüneisen parameter, αBV/Cv | supercell, mesh and strain | 1.52 − 1.53 | −0.01 |
| Grüneisen parameter, αBV/Cv | the two theories | −3.15 × 0.0145, which is BV/Cv in 10⁶ K | −0.05 |
| Cp (J/(K mol of atoms)) | supercell, mesh and strain | 25.84 − 25.85 | −0.01 |
| Cp (J/(K mol of atoms)) | the expansion's bar | 2 × 3.35/105.39 × 1.45, which is Cp − Cv | 0.09 |
| Vibrational entropy (J/(K mol of atoms)) | supercell, mesh and strain | 53.38 − 53.35 | 0.03 |
| Static bulk modulus (GPa) | supercell, mesh and strain | 18.73 − 18.71 | 0.02 |
| Bulk modulus, quasi-harmonic over volume (GPa) | the fit's range | 18.59 − 17.02 | 1.57 |

A value's bar is the root of the sum of the squares of its changes, and at least one in the last place that is printed.

### The polymorph's values

| At 300 K | Value | Error bar | The bar covers |
| --- | --- | --- | --- |
| Volume expansion, first order (10⁻⁶/K) | 105.4 | ±3.3 | supercell, mesh and strain; the two theories |
| Volume expansion, quasi-harmonic over volume (10⁻⁶/K) | 102.2 | ±13.6 | the two theories; the fit's range |
| Grüneisen parameter, αBV/Cv | 1.53 | ±0.05 | supercell, mesh and strain; the two theories |
| Cp (J/(K mol of atoms)) | 25.85 | ±0.09 | supercell, mesh and strain; the expansion's bar |
| Vibrational entropy (J/(K mol of atoms)) | 53.35 | ±0.03 | supercell, mesh and strain |
| Static bulk modulus (GPa) | 18.7 | ±0.1 | supercell, mesh and strain |
| Bulk modulus, quasi-harmonic over volume (GPa) | 17.0 | ±1.6 | the fit's range |
| Cp (J/(g K)) | 0.224 | ±0.001 | supercell, mesh and strain; the expansion's bar |
| Debye temperature of the hot limit, from the mean square frequency (K) | 201 | not calculated | nothing |

The linear expansion of S703 at 300 K, to first order and in 10⁻⁶/K, is:

| Run | Along a | Along b | Along c | Least principal value | Middle | Greatest |
| --- | --- | --- | --- | --- | --- | --- |
| Main | 24.2 | 31.7 | 56.6 | 5.0 | 39.9 | 60.5 |
| Repeated with other settings | 17.8 | 34.3 | 59.7 | 1.5 | 40.2 | 62.6 |

As a test, six supercells were drawn from the harmonic phonons' own distribution of displacements, with zero-point motion. This is the rms force that the harmonic constants miss in them, as a share of the whole, at the first of 100, 300 and 600 K where it passes 40%. A large share need not shift an element's mean frequency much.

| T (K) | All atoms of S703 | Cl | Sc | Fe | Br | Tl |
| --- | --- | --- | --- | --- | --- | --- |
| 300 | 42% | 28% | 27% | 34% | 42% | 56% |

No bar covers anharmonicity beyond the quasi-harmonic level or the functional's error. The potential has no spins, so magnetic order, its heat capacity and its coupling to the lattice are left out. In S703 42% of the rms force at 300 K isn't harmonic, so its values at that temperature and above are rough. No separate long-range electric term is added to the phonons, so the splitting of longitudinal from transverse optical modes is missing at Γ and rough near it. Values above room temperature assume that the phase survives.

The route over volume fits a parabola to the phonons' free energy and entropy. On the same volumes, other polynomials give:

| T (K) | Fit | Volume expansion (10⁻⁶/K) | Bulk modulus (GPa) |
| --- | --- | --- | --- |
| 300 | Parabola, as above | 102.2 | 17.0 |
| 300 | Cubic | 67.8 | 23.4 |
| 300 | Quartic | 66.9 | 23.7 |

So these quasi-harmonic values hang on the fit's order, which no bar covers. The higher orders also follow the noise more, so they don't replace the parabola's.

## Thermal conductivity of the lattice of polymorph S703

The phonons here are calculated in the learned interatomic potential that was used for the structure search.

Phonons carry heat in two ways. Each mode travels as a particle until it is scattered, which gives κ = Σ c·v·v·τ/V from its heat capacity c, group velocity v and lifetime τ. Where branches lie closer together than their widths, heat also passes between them like a wave. That second part, the coherence, comes from the terms of the Green–Kubo formula that join two different branches at one wave vector, each weighted by a Lorentzian of their difference in frequency with the sum of their widths. It is negligible in simple crystals, but its share grows with temperature, and it can dominate in large or soft cells. Both need the modes' widths, and so the cubic part of the energy.

### Polymorph S703

The structure (48 atoms in the primitive cell) is at rest in the potential, and its harmonic constants come from a supercell of 192 atoms.

#### How anharmonic it is

Six supercells were drawn at each temperature from the harmonic phonons' own distribution of displacements, with zero-point motion and without modes under 0.3 THz. The measure is the rms of the force that the harmonic constants miss, over the rms of the whole force. Perturbation theory is taken here to be rough where that passes 0.4.

| T (K) | All atoms | Cl | Sc | Fe | Br | Tl |
| --- | --- | --- | --- | --- | --- | --- |
| 100 | 0.230 | 0.209 | 0.189 | 0.247 | 0.227 | 0.293 |
| 300 | 0.423 | 0.281 | 0.267 | 0.339 | 0.423 | 0.556 |
| 600 | 0.676 | 0.437 | 0.370 | 0.514 | 0.671 | 0.789 |

#### Third-order force constants

Each atom of the primitive cell was moved by ±0.03 Å along each axis, together with each atom within 6.91 Å of it, in a supercell of 144 atoms. That took 79,920 supercells. From the force F on a third atom, Φ = −[F(+,+) − F(+,−) − F(−,+) + F(−,−)]/(4h²), where h is the step. The constants were kept for the 52,932 ordered sets of three atoms, the first in the primitive cell, that all lie within that range of one another. They should not depend on the order of the three, and averaging over the orders changed them by 3.87%. They should also sum to zero over any one atom, since moving the whole crystal costs nothing. The cut-off breaks that rule slightly, and restoring it changed them by 1.74%.

#### Widths

A mode decays into two others, or merges with one, at a rate given by the golden rule, and its width is that rate over 2π. The sum runs over a mesh of 100 wave vectors, of which 51 are distinct, with tetrahedra for the conservation of energy. Natural isotopes add a width that doesn't depend on temperature. Widths here are full widths in THz, and a lifetime is τ = 1/(2π × width). These are the optical modes at Γ. The rule fails for a mode that is wider than its frequency, and overstates the isotopes' width in a flat branch. No separate long-range electric term is added to the phonons, so the splitting of longitudinal from transverse optical modes is missing at Γ and rough near it.

| Mode | THz | Width at 100 K | 300 K | 600 K | From isotopes | Lifetime at 300 K (ps) |
| --- | --- | --- | --- | --- | --- | --- |
| 4 | 0.34 | 0.0491 | 0.1504 | 0.3015 | 0.0000 | 1.06 |
| 5 | 0.51 | 0.0323 | 0.0991 | 0.1986 | 0.0000 | 1.61 |
| 6 | 0.55 | 0.0218 | 0.0672 | 0.1348 | 0.0000 | 2.37 |
| 7 | 0.64 | 0.0318 | 0.0981 | 0.1967 | 0.0000 | 1.62 |
| 8 | 0.68 | 0.0282 | 0.0871 | 0.1747 | 0.0000 | 1.83 |
| 9 | 0.70 | 0.0540 | 0.1669 | 0.3347 | 0.0000 | 0.954 |
| 10 | 0.71 | 0.0312 | 0.0962 | 0.1929 | 0.0000 | 1.65 |
| 11 | 0.74 | 0.0332 | 0.1028 | 0.2062 | 0.0000 | 1.55 |
| 12 | 0.74 | 0.0724 | 0.2226 | 0.4463 | 0.0000 | 0.715 |
| 13 | 0.76 | 0.0328 | 0.1011 | 0.2028 | 0.0000 | 1.57 |
| 14 | 0.78 | 0.0240 | 0.0747 | 0.1499 | 0.0000 | 2.13 |
| 15 | 0.83 | 0.0300 | 0.0931 | 0.1868 | 0.0000 | 1.71 |
| 16 | 0.84 | 0.0437 | 0.1353 | 0.2715 | 0.0000 | 1.18 |
| 17 | 0.86 | 0.0343 | 0.1057 | 0.2119 | 0.0000 | 1.51 |
| 18 | 0.87 | 0.0637 | 0.1960 | 0.3930 | 0.0001 | 0.812 |
| 19 | 0.87 | 0.0317 | 0.0980 | 0.1965 | 0.0000 | 1.62 |
| 20 | 0.87 | 0.0317 | 0.0981 | 0.1968 | 0.0000 | 1.62 |
| 21 | 0.89 | 0.0299 | 0.0929 | 0.1864 | 0.0000 | 1.71 |
| 22 | 0.90 | 0.0300 | 0.0929 | 0.1863 | 0.0000 | 1.71 |
| 23 | 0.92 | 0.0328 | 0.1011 | 0.2027 | 0.0001 | 1.57 |
| 24 | 0.96 | 0.0318 | 0.0992 | 0.1991 | 0.0001 | 1.60 |
| 25 | 0.96 | 0.0273 | 0.0849 | 0.1704 | 0.0000 | 1.87 |
| 26 | 0.97 | 0.0308 | 0.0957 | 0.1921 | 0.0001 | 1.66 |
| 27 | 0.98 | 0.0234 | 0.0725 | 0.1454 | 0.0000 | 2.19 |
| 28 | 1.00 | 0.0311 | 0.0966 | 0.1938 | 0.0001 | 1.65 |
| 29 | 1.01 | 0.0459 | 0.1420 | 0.2848 | 0.0001 | 1.12 |
| 30 | 1.02 | 0.0354 | 0.1097 | 0.2201 | 0.0000 | 1.45 |
| 31 | 1.04 | 0.0314 | 0.0973 | 0.1952 | 0.0001 | 1.63 |
| 32 | 1.09 | 0.0306 | 0.0955 | 0.1918 | 0.0000 | 1.67 |
| 33 | 1.10 | 0.0777 | 0.2391 | 0.4795 | 0.0000 | 0.665 |
| 34 | 1.10 | 0.0337 | 0.1044 | 0.2095 | 0.0000 | 1.52 |
| 35 | 1.13 | 0.0385 | 0.1192 | 0.2392 | 0.0000 | 1.33 |
| 36 | 1.16 | 0.0497 | 0.1530 | 0.3068 | 0.0001 | 1.04 |
| 37 | 1.16 | 0.0663 | 0.2033 | 0.4075 | 0.0001 | 0.783 |
| 38 | 1.18 | 0.0504 | 0.1557 | 0.3124 | 0.0001 | 1.02 |
| 39 | 1.19 | 0.0368 | 0.1144 | 0.2296 | 0.0001 | 1.39 |
| 40 | 1.22 | 0.0487 | 0.1495 | 0.2997 | 0.0001 | 1.06 |
| 41 | 1.23 | 0.0568 | 0.1750 | 0.3509 | 0.0002 | 0.909 |
| 42 | 1.27 | 0.0326 | 0.1026 | 0.2064 | 0.0001 | 1.55 |
| 43 | 1.27 | 0.0644 | 0.1989 | 0.3988 | 0.0002 | 0.799 |
| 44 | 1.29 | 0.0330 | 0.1021 | 0.2048 | 0.0001 | 1.56 |
| 45 | 1.38 | 0.0505 | 0.1560 | 0.3129 | 0.0001 | 1.02 |
| 46 | 1.39 | 0.1254 | 0.3808 | 0.7624 | 0.0002 | 0.418 |
| 47 | 1.42 | 0.0727 | 0.2242 | 0.4497 | 0.0001 | 0.709 |
| 48 | 1.44 | 0.1283 | 0.3886 | 0.7780 | 0.0002 | 0.409 |
| 49 | 1.46 | 0.0877 | 0.2675 | 0.5358 | 0.0001 | 0.595 |
| 50 | 1.46 | 0.0809 | 0.2464 | 0.4937 | 0.0002 | 0.645 |
| 51 | 1.51 | 0.0687 | 0.2098 | 0.4204 | 0.0002 | 0.758 |
| 52 | 1.53 | 0.0849 | 0.2579 | 0.5165 | 0.0003 | 0.616 |
| 53 | 1.56 | 0.0615 | 0.1877 | 0.3760 | 0.0002 | 0.847 |
| 54 | 1.57 | 0.1008 | 0.3076 | 0.6161 | 0.0003 | 0.517 |
| 55 | 1.59 | 0.0612 | 0.1865 | 0.3737 | 0.0001 | 0.853 |
| 56 | 1.60 | 0.0689 | 0.2103 | 0.4214 | 0.0001 | 0.756 |
| 57 | 1.61 | 0.0731 | 0.2209 | 0.4422 | 0.0002 | 0.720 |
| 58 | 1.65 | 0.1219 | 0.3679 | 0.7364 | 0.0005 | 0.432 |
| 59 | 1.67 | 0.1278 | 0.3857 | 0.7720 | 0.0006 | 0.412 |
| 60 | 1.69 | 0.0601 | 0.1834 | 0.3675 | 0.0004 | 0.866 |
| 61 | 1.70 | 0.0808 | 0.2452 | 0.4909 | 0.0002 | 0.649 |
| 62 | 1.71 | 0.0705 | 0.2125 | 0.4253 | 0.0001 | 0.748 |
| 63 | 1.75 | 0.0746 | 0.2264 | 0.4535 | 0.0003 | 0.702 |
| 64 | 1.80 | 0.1169 | 0.3514 | 0.7030 | 0.0003 | 0.453 |
| 65 | 1.81 | 0.0975 | 0.2941 | 0.5885 | 0.0004 | 0.540 |
| 66 | 1.82 | 0.0875 | 0.2643 | 0.5291 | 0.0008 | 0.600 |
| 67 | 1.83 | 0.0915 | 0.2777 | 0.5560 | 0.0007 | 0.572 |
| 68 | 1.84 | 0.1054 | 0.3164 | 0.6329 | 0.0007 | 0.502 |
| 69 | 1.87 | 0.0918 | 0.2805 | 0.5622 | 0.0004 | 0.567 |
| 70 | 1.87 | 0.0717 | 0.2177 | 0.4360 | 0.0005 | 0.729 |
| 71 | 1.91 | 0.0593 | 0.1812 | 0.3632 | 0.0006 | 0.875 |
| 72 | 1.92 | 0.0959 | 0.2902 | 0.5810 | 0.0007 | 0.547 |
| 73 | 1.93 | 0.0985 | 0.2975 | 0.5955 | 0.0005 | 0.534 |
| 74 | 1.95 | 0.0763 | 0.2315 | 0.4635 | 0.0005 | 0.686 |
| 75 | 1.96 | 0.0996 | 0.3002 | 0.6008 | 0.0006 | 0.529 |
| 76 | 1.99 | 0.1029 | 0.3102 | 0.6207 | 0.0008 | 0.512 |
| 77 | 2.03 | 0.0919 | 0.2811 | 0.5634 | 0.0006 | 0.565 |
| 78 | 2.13 | 0.0843 | 0.2555 | 0.5117 | 0.0006 | 0.621 |
| 79 | 2.16 | 0.1005 | 0.3004 | 0.6007 | 0.0009 | 0.528 |
| 80 | 2.17 | 0.1021 | 0.3073 | 0.6149 | 0.0007 | 0.517 |
| 81 | 2.19 | 0.0895 | 0.2692 | 0.5386 | 0.0014 | 0.588 |
| 82 | 2.22 | 0.1567 | 0.4659 | 0.9310 | 0.0007 | 0.341 |
| 83 | 2.22 | 0.1650 | 0.4912 | 0.9818 | 0.0005 | 0.324 |
| 84 | 2.29 | 0.1653 | 0.4918 | 0.9830 | 0.0009 | 0.323 |
| 85 | 2.49 | 0.1165 | 0.3508 | 0.7021 | 0.0034 | 0.449 |
| 86 | 2.51 | 0.1350 | 0.4030 | 0.8057 | 0.0058 | 0.389 |
| 87 | 2.54 | 0.1135 | 0.3401 | 0.6802 | 0.0037 | 0.463 |
| 88 | 2.59 | 0.0948 | 0.2855 | 0.5714 | 0.0021 | 0.553 |
| 89 | 2.61 | 0.1477 | 0.4398 | 0.8791 | 0.0054 | 0.357 |
| 90 | 2.65 | 0.1029 | 0.3078 | 0.6156 | 0.0036 | 0.511 |
| 91 | 2.67 | 0.0912 | 0.2764 | 0.5535 | 0.0060 | 0.564 |
| 92 | 2.72 | 0.1174 | 0.3493 | 0.6982 | 0.0003 | 0.455 |
| 93 | 2.88 | 0.0675 | 0.2014 | 0.4027 | 0.0031 | 0.778 |
| 94 | 2.92 | 0.0738 | 0.2195 | 0.4388 | 0.0065 | 0.704 |
| 95 | 2.96 | 0.0692 | 0.2059 | 0.4116 | 0.0048 | 0.755 |
| 96 | 2.96 | 0.0765 | 0.2266 | 0.4527 | 0.0033 | 0.692 |
| 97 | 3.02 | 0.0915 | 0.2725 | 0.5448 | 0.0054 | 0.573 |
| 98 | 3.08 | 0.0680 | 0.2019 | 0.4037 | 0.0019 | 0.781 |
| 99 | 3.09 | 0.0799 | 0.2363 | 0.4720 | 0.0021 | 0.668 |
| 100 | 3.11 | 0.0671 | 0.1987 | 0.3970 | 0.0014 | 0.795 |
| 101 | 3.18 | 0.0566 | 0.1711 | 0.3429 | 0.0023 | 0.918 |
| 102 | 3.22 | 0.0603 | 0.1774 | 0.3541 | 0.0022 | 0.886 |
| 103 | 3.22 | 0.0610 | 0.1806 | 0.3609 | 0.0025 | 0.870 |
| 104 | 3.26 | 0.0681 | 0.2002 | 0.3997 | 0.0029 | 0.784 |
| 105 | 3.27 | 0.0602 | 0.1800 | 0.3601 | 0.0025 | 0.872 |
| 106 | 3.33 | 0.0617 | 0.1820 | 0.3634 | 0.0022 | 0.864 |
| 107 | 3.47 | 0.0611 | 0.1880 | 0.3772 | 0.0034 | 0.832 |
| 108 | 3.54 | 0.0445 | 0.1306 | 0.2607 | 0.0043 | 1.18 |
| 109 | 3.54 | 0.0514 | 0.1534 | 0.3067 | 0.0043 | 1.01 |
| 110 | 3.56 | 0.0703 | 0.2127 | 0.4261 | 0.0083 | 0.720 |
| 111 | 3.57 | 0.0618 | 0.1885 | 0.3778 | 0.0059 | 0.819 |
| 112 | 3.58 | 0.0874 | 0.2619 | 0.5239 | 0.0049 | 0.597 |
| 113 | 3.68 | 0.0545 | 0.1582 | 0.3155 | 0.0057 | 0.971 |
| 114 | 3.71 | 0.0831 | 0.2470 | 0.4938 | 0.0071 | 0.626 |
| 115 | 3.73 | 0.0611 | 0.1774 | 0.3537 | 0.0070 | 0.863 |
| 116 | 3.75 | 0.0626 | 0.1878 | 0.3757 | 0.0016 | 0.840 |
| 117 | 3.79 | 0.0673 | 0.1980 | 0.3955 | 0.0036 | 0.790 |
| 118 | 3.81 | 0.0575 | 0.1686 | 0.3365 | 0.0031 | 0.927 |
| 119 | 3.88 | 0.0746 | 0.2193 | 0.4381 | 0.0163 | 0.676 |
| 120 | 3.92 | 0.0765 | 0.2264 | 0.4525 | 0.0113 | 0.670 |
| 121 | 4.15 | 0.0629 | 0.1866 | 0.3730 | 0.0256 | 0.750 |
| 122 | 4.22 | 0.0518 | 0.1560 | 0.3125 | 0.0070 | 0.977 |
| 123 | 4.29 | 0.0720 | 0.2104 | 0.4198 | 0.0330 | 0.654 |
| 124 | 4.32 | 0.0574 | 0.1691 | 0.3378 | 0.0153 | 0.863 |
| 125 | 4.73 | 0.0822 | 0.2356 | 0.4692 | 0.0794 | 0.505 |
| 126 | 4.76 | 0.0914 | 0.2628 | 0.5236 | 0.1312 | 0.404 |
| 127 | 5.16 | 0.0697 | 0.2114 | 0.4235 | 0.0085 | 0.724 |
| 128 | 5.25 | 0.0796 | 0.2411 | 0.4831 | 0.0000 | 0.660 |
| 129 | 5.27 | 0.0610 | 0.1891 | 0.3803 | 0.0041 | 0.824 |
| 130 | 5.41 | 0.0615 | 0.1850 | 0.3708 | 0.0021 | 0.850 |
| 131 | 5.49 | 0.0784 | 0.2203 | 0.4379 | 0.0076 | 0.698 |
| 132 | 5.56 | 0.0760 | 0.2135 | 0.4245 | 0.0056 | 0.726 |
| 133 | 6.00 | 0.0936 | 0.2641 | 0.5250 | 0.0171 | 0.566 |
| 134 | 6.14 | 0.1129 | 0.3053 | 0.6042 | 0.0124 | 0.501 |
| 135 | 6.14 | 0.0768 | 0.2195 | 0.4376 | 0.0194 | 0.666 |
| 136 | 6.20 | 0.0783 | 0.2198 | 0.4372 | 0.0022 | 0.717 |
| 137 | 6.26 | 0.0846 | 0.2331 | 0.4622 | 0.0057 | 0.666 |
| 138 | 6.38 | 0.0854 | 0.2356 | 0.4671 | 0.0000 | 0.676 |
| 139 | 7.25 | 0.0236 | 0.0644 | 0.1275 | 0.0020 | 2.40 |
| 140 | 7.40 | 0.0374 | 0.0996 | 0.1968 | 0.0010 | 1.58 |
| 141 | 9.02 | 0.0318 | 0.0809 | 0.1588 | 0.0283 | 1.46 |
| 142 | 9.02 | 0.0336 | 0.0834 | 0.1634 | 0.0287 | 1.42 |
| 143 | 9.22 | 0.0442 | 0.1051 | 0.2046 | 0.0887 | 0.821 |
| 144 | 9.30 | 0.0521 | 0.1235 | 0.2403 | 0.0133 | 1.16 |

Over the whole mesh at 300 K, with the branches numbered by frequency and the means weighted by heat capacity:

| Branch | Mean THz | Heat capacity (kJ/(m³ K)) | Mean speed (km/s) | Mean width (THz) | Particle conductivity (mW/(m K)) |
| --- | --- | --- | --- | --- | --- |
| 1 | 0.37 | 8.9 | 0.817 | 0.0462 | 13.8 |
| 2 | 0.43 | 9.0 | 0.742 | 0.0542 | 10.9 |
| 3 | 0.49 | 9.0 | 0.518 | 0.0864 | 2.5 |
| 4 | 0.53 | 9.1 | 0.535 | 0.0829 | 5.1 |
| 5 | 0.58 | 9.1 | 0.371 | 0.0897 | 1.1 |
| 6 | 0.61 | 9.1 | 0.331 | 0.0939 | 0.7 |
| 7 | 0.64 | 9.1 | 0.325 | 0.0880 | 0.8 |
| 8 | 0.67 | 9.1 | 0.282 | 0.0980 | 0.5 |
| 9 | 0.70 | 9.1 | 0.248 | 0.1031 | 0.5 |
| 10 | 0.72 | 9.1 | 0.221 | 0.0949 | 0.3 |
| 11 | 0.74 | 9.1 | 0.177 | 0.1105 | 0.2 |
| 12 | 0.76 | 9.1 | 0.210 | 0.1032 | 0.4 |
| 13 | 0.77 | 9.1 | 0.169 | 0.1149 | 0.2 |
| 14 | 0.79 | 9.1 | 0.170 | 0.1092 | 0.2 |
| 15 | 0.81 | 9.1 | 0.153 | 0.1087 | 0.1 |
| 16 | 0.82 | 9.1 | 0.207 | 0.1164 | 0.2 |
| 17 | 0.85 | 9.1 | 0.170 | 0.1216 | 0.2 |
| 18 | 0.86 | 9.1 | 0.163 | 0.1190 | 0.1 |
| 19 | 0.87 | 9.1 | 0.138 | 0.1193 | 0.1 |
| 20 | 0.89 | 9.1 | 0.140 | 0.1146 | 0.1 |
| 21 | 0.90 | 9.1 | 0.166 | 0.1079 | 0.2 |
| 22 | 0.92 | 9.1 | 0.150 | 0.1099 | 0.1 |
| 23 | 0.93 | 9.1 | 0.147 | 0.1042 | 0.1 |
| 24 | 0.94 | 9.1 | 0.150 | 0.1051 | 0.1 |
| 25 | 0.96 | 9.1 | 0.161 | 0.0992 | 0.2 |
| 26 | 0.97 | 9.1 | 0.146 | 0.0981 | 0.1 |
| 27 | 0.99 | 9.1 | 0.155 | 0.0981 | 0.1 |
| 28 | 1.00 | 9.1 | 0.172 | 0.1066 | 0.2 |
| 29 | 1.02 | 9.1 | 0.181 | 0.1061 | 0.2 |
| 30 | 1.03 | 9.1 | 0.160 | 0.1070 | 0.2 |
| 31 | 1.05 | 9.1 | 0.167 | 0.1061 | 0.2 |
| 32 | 1.07 | 9.1 | 0.165 | 0.1072 | 0.1 |
| 33 | 1.08 | 9.1 | 0.184 | 0.1085 | 0.2 |
| 34 | 1.10 | 9.1 | 0.160 | 0.1087 | 0.1 |
| 35 | 1.12 | 9.1 | 0.194 | 0.1174 | 0.2 |
| 36 | 1.14 | 9.1 | 0.180 | 0.1244 | 0.2 |
| 37 | 1.16 | 9.1 | 0.197 | 0.1333 | 0.2 |
| 38 | 1.18 | 9.1 | 0.214 | 0.1497 | 0.2 |
| 39 | 1.20 | 9.1 | 0.190 | 0.1591 | 0.1 |
| 40 | 1.23 | 9.1 | 0.174 | 0.1531 | 0.1 |
| 41 | 1.24 | 9.1 | 0.156 | 0.1556 | 0.1 |
| 42 | 1.26 | 9.1 | 0.156 | 0.1494 | 0.1 |
| 43 | 1.28 | 9.1 | 0.177 | 0.1656 | 0.1 |
| 44 | 1.30 | 9.1 | 0.152 | 0.1792 | 0.1 |
| 45 | 1.33 | 9.1 | 0.209 | 0.2345 | 0.1 |
| 46 | 1.35 | 9.1 | 0.210 | 0.2606 | 0.1 |
| 47 | 1.39 | 9.1 | 0.261 | 0.2462 | 0.2 |
| 48 | 1.42 | 9.1 | 0.272 | 0.2397 | 0.2 |
| 49 | 1.45 | 9.1 | 0.243 | 0.2295 | 0.2 |
| 50 | 1.48 | 9.1 | 0.241 | 0.2163 | 0.2 |
| 51 | 1.50 | 9.1 | 0.207 | 0.2382 | 0.1 |
| 52 | 1.53 | 9.1 | 0.223 | 0.2526 | 0.1 |
| 53 | 1.55 | 9.1 | 0.217 | 0.2460 | 0.1 |
| 54 | 1.57 | 9.1 | 0.225 | 0.2534 | 0.1 |
| 55 | 1.59 | 9.1 | 0.217 | 0.2579 | 0.1 |
| 56 | 1.62 | 9.1 | 0.212 | 0.2709 | 0.1 |
| 57 | 1.64 | 9.1 | 0.193 | 0.2740 | 0.1 |
| 58 | 1.66 | 9.1 | 0.162 | 0.2836 | 0.1 |
| 59 | 1.68 | 9.1 | 0.179 | 0.2691 | 0.1 |
| 60 | 1.70 | 9.1 | 0.158 | 0.2694 | 0.1 |
| 61 | 1.72 | 9.1 | 0.176 | 0.2659 | 0.1 |
| 62 | 1.74 | 9.1 | 0.168 | 0.2617 | 0.1 |
| 63 | 1.76 | 9.1 | 0.176 | 0.2734 | 0.1 |
| 64 | 1.78 | 9.1 | 0.161 | 0.2798 | 0.1 |
| 65 | 1.80 | 9.1 | 0.136 | 0.2576 | 0.0 |
| 66 | 1.82 | 9.1 | 0.136 | 0.2722 | 0.0 |
| 67 | 1.84 | 9.1 | 0.129 | 0.2880 | 0.0 |
| 68 | 1.86 | 9.1 | 0.145 | 0.2825 | 0.0 |
| 69 | 1.88 | 9.1 | 0.147 | 0.2728 | 0.0 |
| 70 | 1.90 | 9.1 | 0.128 | 0.2854 | 0.0 |
| 71 | 1.92 | 9.1 | 0.156 | 0.2770 | 0.1 |
| 72 | 1.94 | 9.1 | 0.174 | 0.2787 | 0.1 |
| 73 | 1.96 | 9.1 | 0.188 | 0.2839 | 0.1 |
| 74 | 1.98 | 9.1 | 0.180 | 0.2745 | 0.1 |
| 75 | 2.01 | 9.1 | 0.226 | 0.2907 | 0.1 |
| 76 | 2.03 | 9.1 | 0.230 | 0.2864 | 0.1 |
| 77 | 2.07 | 9.1 | 0.238 | 0.2875 | 0.1 |
| 78 | 2.10 | 9.1 | 0.246 | 0.3019 | 0.1 |
| 79 | 2.13 | 9.1 | 0.236 | 0.3088 | 0.1 |
| 80 | 2.17 | 9.1 | 0.253 | 0.3631 | 0.1 |
| 81 | 2.20 | 9.0 | 0.255 | 0.3397 | 0.1 |
| 82 | 2.23 | 9.0 | 0.259 | 0.3551 | 0.1 |
| 83 | 2.28 | 9.0 | 0.242 | 0.4052 | 0.1 |
| 84 | 2.32 | 9.0 | 0.212 | 0.4195 | 0.1 |
| 85 | 2.49 | 9.0 | 0.083 | 0.3737 | 0.0 |
| 86 | 2.51 | 9.0 | 0.080 | 0.4151 | 0.0 |
| 87 | 2.54 | 9.0 | 0.094 | 0.3637 | 0.0 |
| 88 | 2.59 | 9.0 | 0.126 | 0.3861 | 0.0 |
| 89 | 2.62 | 9.0 | 0.104 | 0.3352 | 0.0 |
| 90 | 2.65 | 9.0 | 0.087 | 0.3151 | 0.0 |
| 91 | 2.67 | 9.0 | 0.095 | 0.3150 | 0.0 |
| 92 | 2.70 | 9.0 | 0.131 | 0.3262 | 0.0 |
| 93 | 2.87 | 9.0 | 0.158 | 0.2195 | 0.1 |
| 94 | 2.92 | 9.0 | 0.130 | 0.2255 | 0.0 |
| 95 | 2.95 | 9.0 | 0.198 | 0.2194 | 0.1 |
| 96 | 2.99 | 9.0 | 0.146 | 0.2319 | 0.1 |
| 97 | 3.02 | 9.0 | 0.133 | 0.2550 | 0.0 |
| 98 | 3.05 | 9.0 | 0.147 | 0.2609 | 0.0 |
| 99 | 3.09 | 9.0 | 0.145 | 0.2394 | 0.0 |
| 100 | 3.12 | 9.0 | 0.185 | 0.2183 | 0.1 |
| 101 | 3.17 | 8.9 | 0.147 | 0.1941 | 0.1 |
| 102 | 3.22 | 8.9 | 0.150 | 0.1944 | 0.1 |
| 103 | 3.25 | 8.9 | 0.160 | 0.1843 | 0.1 |
| 104 | 3.28 | 8.9 | 0.147 | 0.1807 | 0.1 |
| 105 | 3.31 | 8.9 | 0.176 | 0.1988 | 0.1 |
| 106 | 3.36 | 8.9 | 0.207 | 0.1865 | 0.1 |
| 107 | 3.46 | 8.9 | 0.126 | 0.1899 | 0.0 |
| 108 | 3.50 | 8.9 | 0.165 | 0.1639 | 0.1 |
| 109 | 3.53 | 8.9 | 0.123 | 0.1731 | 0.0 |
| 110 | 3.56 | 8.9 | 0.117 | 0.1789 | 0.0 |
| 111 | 3.60 | 8.9 | 0.173 | 0.2005 | 0.1 |
| 112 | 3.64 | 8.9 | 0.220 | 0.2294 | 0.1 |
| 113 | 3.68 | 8.9 | 0.173 | 0.2251 | 0.1 |
| 114 | 3.70 | 8.9 | 0.127 | 0.1984 | 0.1 |
| 115 | 3.73 | 8.9 | 0.151 | 0.2054 | 0.1 |
| 116 | 3.77 | 8.9 | 0.208 | 0.2092 | 0.1 |
| 117 | 3.80 | 8.9 | 0.193 | 0.1958 | 0.1 |
| 118 | 3.85 | 8.9 | 0.149 | 0.1974 | 0.1 |
| 119 | 3.89 | 8.9 | 0.124 | 0.2108 | 0.0 |
| 120 | 3.93 | 8.8 | 0.124 | 0.2300 | 0.0 |
| 121 | 4.15 | 8.8 | 0.116 | 0.1849 | 0.0 |
| 122 | 4.21 | 8.8 | 0.243 | 0.1694 | 0.2 |
| 123 | 4.28 | 8.8 | 0.113 | 0.2835 | 0.0 |
| 124 | 4.34 | 8.8 | 0.219 | 0.1800 | 0.1 |
| 125 | 4.74 | 8.7 | 0.066 | 0.4209 | 0.0 |
| 126 | 4.76 | 8.7 | 0.075 | 0.3857 | 0.0 |
| 127 | 5.17 | 8.6 | 0.105 | 0.2312 | 0.0 |
| 128 | 5.21 | 8.6 | 0.114 | 0.2630 | 0.0 |
| 129 | 5.30 | 8.6 | 0.125 | 0.2250 | 0.0 |
| 130 | 5.36 | 8.6 | 0.235 | 0.2155 | 0.1 |
| 131 | 5.52 | 8.6 | 0.297 | 0.2281 | 0.2 |
| 132 | 5.65 | 8.5 | 0.356 | 0.2204 | 0.3 |
| 133 | 5.99 | 8.5 | 0.152 | 0.2741 | 0.0 |
| 134 | 6.14 | 8.4 | 0.157 | 0.2481 | 0.1 |
| 135 | 6.17 | 8.4 | 0.157 | 0.2384 | 0.1 |
| 136 | 6.23 | 8.4 | 0.231 | 0.2439 | 0.1 |
| 137 | 6.30 | 8.4 | 0.344 | 0.2278 | 0.3 |
| 138 | 6.44 | 8.4 | 0.263 | 0.2215 | 0.2 |
| 139 | 7.27 | 8.2 | 0.274 | 0.0657 | 0.7 |
| 140 | 7.44 | 8.1 | 0.351 | 0.0806 | 0.8 |
| 141 | 9.01 | 7.7 | 0.235 | 0.1076 | 0.3 |
| 142 | 9.13 | 7.7 | 0.276 | 0.1192 | 0.4 |
| 143 | 9.22 | 7.7 | 0.204 | 0.1843 | 0.1 |
| 144 | 9.37 | 7.6 | 0.310 | 0.1593 | 0.3 |

The heat capacity comes to 1.29 MJ/(m³ K), and the last column to 0.0520 W/(m K). The mean mode moves at 0.20 km/s and has a width of 0.21 THz, against a mean spacing between branches of 9.45/144 = 0.066 THz. Weighted by the particle conductivity, the median speed is 0.88 km/s, the median lifetime 3.3 ps and the median mean free path 3.0 nm.

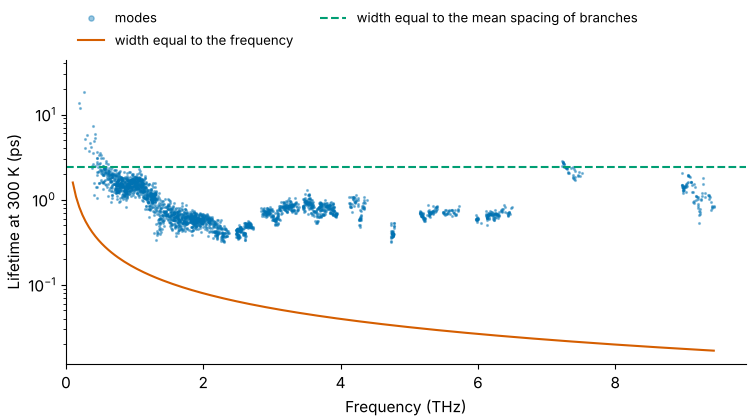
The lifetimes at 300 K of 2,500 modes of S703, picked at random from the mesh's distinct wave vectors. Modes below the dashed line overlap their neighbours, as do some above it where branches crowd. Below the solid line a mode would hardly oscillate, and none of those drawn lies there.

#### The conductivity

Conductivities are in W/(m K). x, y and z are the Cartesian axes in which the conventional cell's unit vectors are a = (1.000, 0.000, 0.000), b = (0.227, 0.974, 0.000), c = (0.334, 0.349, 0.876).

| T (K) | xx | yy | zz | yz | xz | xy | Mean as particles | Mean between branches | Mean in total | Width ÷ frequency, capped at 100%, mean by heat capacity |
| --- | --- | --- | --- | --- | --- | --- | --- | --- | --- | --- |
| 50 | 0.498 | 0.370 | 0.284 | −0.014 | −0.037 | −0.021 | 0.299 | 0.085 | 0.384 | 2.0% |
| 100 | 0.318 | 0.252 | 0.216 | −0.008 | −0.021 | −0.005 | 0.149 | 0.113 | 0.262 | 3.8% |
| 150 | 0.263 | 0.216 | 0.195 | −0.006 | −0.016 | −0.001 | 0.101 | 0.123 | 0.225 | 5.5% |
| 200 | 0.236 | 0.198 | 0.184 | −0.006 | −0.014 | 0.002 | 0.077 | 0.129 | 0.206 | 7.3% |
| 300 | 0.209 | 0.181 | 0.173 | −0.005 | −0.012 | 0.004 | 0.052 | 0.136 | 0.188 | 10.8% |
| 400 | 0.196 | 0.173 | 0.167 | −0.005 | −0.011 | 0.005 | 0.039 | 0.140 | 0.179 | 14.4% |
| 500 | 0.189 | 0.169 | 0.164 | −0.005 | −0.011 | 0.006 | 0.032 | 0.142 | 0.174 | 18.0% |
| 600 | 0.184 | 0.166 | 0.162 | −0.004 | −0.010 | 0.006 | 0.026 | 0.145 | 0.171 | 21.5% |
| 750 | 0.179 | 0.164 | 0.160 | −0.004 | −0.010 | 0.006 | 0.021 | 0.147 | 0.168 | 26.9% |
| 900 | 0.176 | 0.162 | 0.158 | −0.004 | −0.009 | 0.007 | 0.018 | 0.148 | 0.165 | 32.2% |

At 300 K the principal values are 0.168, 0.181 and 0.214, and the terms between branches give 72% of the mean. From 300 to 600 K the mean goes as T to the power −0.14, where particles with a classical heat capacity would give −1. The value at 50 K hangs on few modes, and is the least sure.

With the heat capacity C, the mean conductivity gives the diffusivity κ/C, which sets how fast a change of temperature spreads, and the effusivity √(κC), which sets how much heat a surface takes up.

| T (K) | κ (W/(m K)) | C (MJ/(m³ K)) | Diffusivity (mm²/s) | Effusivity (W √s/(m² K)) |
| --- | --- | --- | --- | --- |
| 100 | 0.262 | 1.12 | 0.233 | 540 |
| 300 | 0.188 | 1.29 | 0.146 | 490 |
| 600 | 0.171 | 1.31 | 0.131 | 470 |

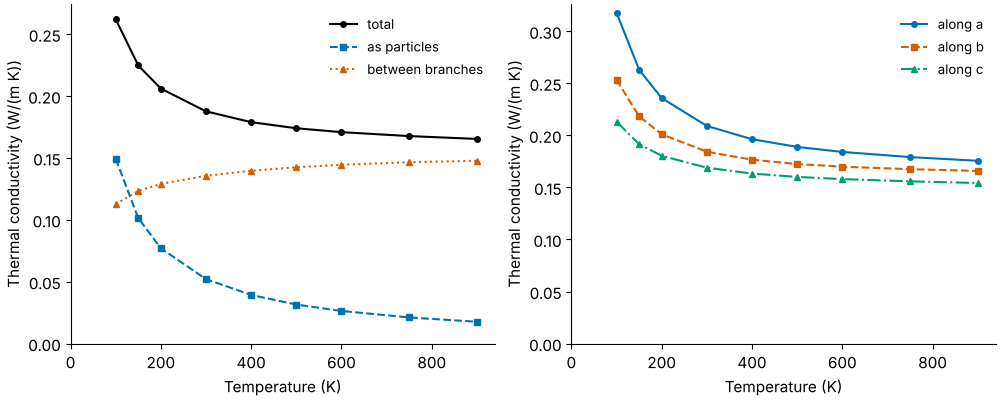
The lattice's thermal conductivity of S703, from the first run (on a mesh, with Lorentzian lines), as the mean over directions with its two parts (left), and in total along the conventional cell's axes (right).

#### Which phonons carry it

| Frequency (THz) | Particle conductivity at 300 K (mW/(m K)) |
| --- | --- |
| 0.00 to 0.47 | 27.0 |
| 0.47 to 0.95 | 11.7 |
| 0.95 to 1.42 | 3.6 |
| 1.42 to 1.89 | 1.8 |
| 1.89 to 2.36 | 1.4 |
| 2.36 to 2.84 | 0.1 |
| 2.84 to 3.31 | 0.8 |
| 3.31 to 3.78 | 0.9 |
| 3.78 to 4.26 | 0.5 |
| 4.26 to 4.73 | 0.2 |
| 4.73 to 5.20 | 0.0 |
| 5.20 to 5.67 | 0.6 |
| 5.67 to 6.15 | 0.2 |
| 6.15 to 6.62 | 0.6 |
| 6.62 to 7.09 | 0.0 |
| 7.09 to 7.57 | 1.5 |
| 7.57 to 8.04 | 0.0 |
| 8.04 to 8.51 | 0.0 |
| 8.51 to 8.98 | 0.0 |
| 8.98 to 9.46 | 1.1 |

| Mean free path up to (nm) | Share of the particle conductivity |
| --- | --- |
| 0.060 | 0.4% |
| 0.12 | 3.3% |
| 0.24 | 12.8% |
| 0.48 | 24.5% |
| 0.96 | 34.5% |
| 1.9 | 42.5% |
| 3.9 | 54.1% |
| 7.7 | 68.4% |
| 15 | 90.4% |

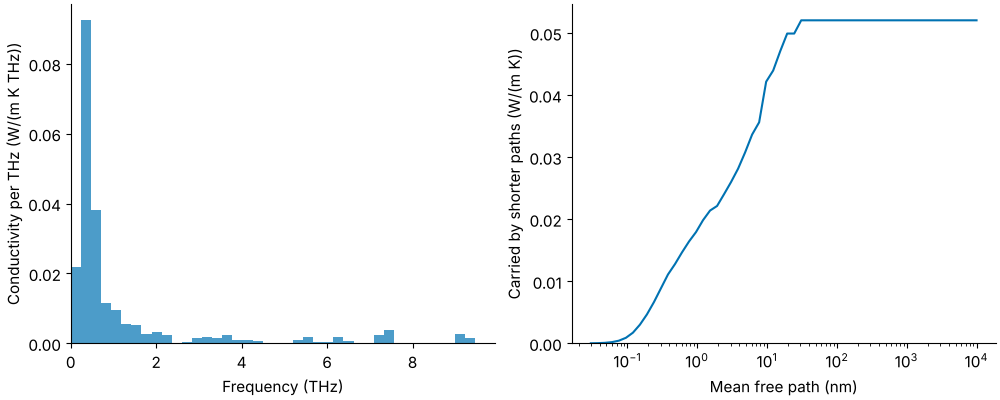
Which phonons of S703 carry the particle part of the conductivity at 300 K, by frequency (left) and accumulated over mean free path (right). Half of it comes from under 0.5 THz, and half from paths shorter than 3.0 nm.

Walls a distance L apart add a rate of about v/L to each mode. This is the mean conductivity with them, taking the terms between branches as unchanged, beside that of an isotopically pure crystal.

| T (K) | Large crystal | L = 10 nm | L = 30 nm | L = 100 nm | L = 1,000 nm | No isotopes |
| --- | --- | --- | --- | --- | --- | --- |
| 100 | 0.262 | 0.192 | 0.218 | 0.242 | 0.259 | 0.263 |
| 300 | 0.188 | 0.173 | 0.181 | 0.185 | 0.187 | 0.188 |
| 600 | 0.171 | 0.166 | 0.169 | 0.170 | 0.171 | 0.171 |

#### Convergence

At 300 K, as means over directions in W/(m K):

| Run | Wave vectors | Range of the constants (Å) | As particles | Between branches | Total |
| --- | --- | --- | --- | --- | --- |
| Main | 100 | 6.91 | 0.052 | 0.136 | 0.188 |
| Coarser mesh | 27 | 6.91 | 0.040 | 0.136 | 0.177 |
| Coarser mesh and shorter range | 27 | 5.66 | 0.050 | 0.135 | 0.185 |

The runs' differences give an error bar on the mean at 300 K. Where the finer mesh gives more, what a mesh misses is taken to go as its spacing.

| Source | Arithmetic | Change (W/(m K)) |
| --- | --- | --- |
| Mesh, carried on to an endless one | (0.188 − 0.177)/(∛(100/27) − 1) | 0.020 |
| Range of the constants | 0.185 − 0.177 | 0.008 |

The root of the sum of their squares is 0.022 W/(m K).

A finite mesh misses the longest sound waves, and relaxation times treat collisions that keep the crystal momentum as if they resisted the flow. Both tend to make the value too low, and leaving out four-phonon scattering and defects makes it too high.

### The polymorph's values

At 300 K the mean is 0.188 ± 0.022 W/(m K). That bar is the mean's alone, and covers the mesh and the range of the third-order constants, but those constants weren't tested against DFT for S703. It doesn't cover the harmonic supercell's size, four-phonon scattering, the shift of frequencies with temperature or defects, which may matter more.

At 300 K S703 conducts 0.209, 0.184 and 0.169 W/(m K) along its conventional axes a, b and c. Half of its particle part comes from mean free paths under 3.0 nm, and grains of 30 nm would bring the mean down to 0.181 W/(m K).

The formula for the coherence counts beating within one layer, chain or molecular unit as flow, even where no force joins that unit to the next. So it can overstate the conductivity across weak bonds, and with it the mean, which the bar doesn't cover. In S703 the modes' widths at 300 K average 11% of their frequencies, counting none as over 100%, and modes wider than their frequency hold 0.0% of the heat capacity. The theory takes the widths to be small, so the value is far rougher than its bar. The potential has no spins, so magnetic order, its heat capacity and its coupling to the lattice are left out. In S703 42% of the rms force at 300 K isn't harmonic, so its values at that temperature and above are rough. No separate long-range electric term is added to the phonons, so the splitting of longitudinal from transverse optical modes is missing at Γ and rough near it. The values are for a perfect crystal, and assume that the phase survives at each temperature.

The terms between branches here have Lorentzian lines, which overstate the pairs of modes that lie far apart in frequency. A rough test took the modes as damped oscillators instead, with 16 wave vectors, a small supercell and the widths found before. At 300 K it lowers the mean conductivity of S703 by 6%, or 6% in the worst direction. So the values with Lorentzians are probably too high by about that much, which their bars don't cover.

Further known sources of error: the mesh of k-points or wave vectors.

## Inelastic neutron scattering of polymorph S703

The phonons here are calculated in the learned interatomic potential that was used for the structure search.

A neutron that creates a phonon loses that phonon's energy, so the scattering at each momentum transfer Q maps the spectrum. For one mode of angular frequency ω and eigenvector e, the strength is |Σ b·exp(−Q·U·Q/2)·(Q·e)/√m|²·(n + 1)·ħ/(2ω). Σ runs over the primitive cell's N atoms, b is the natural element's coherent scattering length in pymatgen's table, U the atom's mean square displacement, m its mass and n the mode's occupation. The dynamical matrix is taken at Q with the atoms' positions in its phases, so e already holds the phase factor through which the atoms interfere. S(Q, E) is the sum of the strengths in an energy bin, averaged over the directions of Q, and divided by N and by the bin's width. Modes under 0.1 THz are left out.

### Polymorph S703

The phonons are the learned potential's, from a supercell of 192 atoms. In each of 40 shells of Q, 0.25 1/Å thick, 100 vectors were drawn at random. The table gives S(Q, E) in thousandths of fm² per meV and atom, averaged over ranges of Q in 1/Å. Empty rows are skipped. Below the optical modes the scattering comes from few of the vectors, and is the least sure. Warming fills the low modes, but its thermal factor also weakens every one-phonon line, so the warm spectrum can lie under the cold one at high energies.

| Energy (meV) | 20 K, Q 0 to 2 | 20 K, Q 2 to 4 | 20 K, Q 4 to 6 | 20 K, Q 6 to 8 | 20 K, Q 8 to 10 | 300 K, Q 2 to 10 |
| --- | --- | --- | --- | --- | --- | --- |
| 0.0 to 1.0 | 5.4 | 56.6 | 182.7 | 227.6 | 417.5 | 753.7 |
| 1.0 to 2.0 | 9.8 | 163.9 | 441.9 | 680.8 | 944.4 | 1435.9 |
| 2.0 to 3.0 | 22.3 | 275.5 | 637.6 | 1105.4 | 1787.4 | 1794.5 |
| 3.0 to 4.1 | 33.9 | 289.9 | 755.6 | 1314.1 | 1961.1 | 1561.4 |
| 4.1 to 5.1 | 21.8 | 185.0 | 460.1 | 830.3 | 1190.2 | 854.5 |
| 5.1 to 6.1 | 16.7 | 125.1 | 319.1 | 549.1 | 837.3 | 538.2 |
| 6.1 to 7.1 | 18.5 | 132.9 | 317.9 | 562.5 | 790.9 | 495.9 |
| 7.1 to 8.1 | 18.9 | 134.5 | 331.8 | 581.3 | 785.3 | 464.6 |
| 8.1 to 9.1 | 12.6 | 87.1 | 221.3 | 378.4 | 546.8 | 290.6 |
| 9.1 to 10.2 | 4.5 | 30.0 | 82.8 | 137.0 | 199.0 | 102.4 |
| 10.2 to 11.2 | 10.4 | 67.2 | 178.1 | 335.2 | 459.1 | 215.2 |
| 11.2 to 12.2 | 3.0 | 20.4 | 54.6 | 93.1 | 137.1 | 57.8 |
| 12.2 to 13.2 | 6.7 | 52.4 | 127.3 | 252.7 | 340.3 | 151.2 |
| 13.2 to 14.2 | 4.3 | 39.9 | 96.6 | 188.3 | 243.6 | 111.6 |
| 14.2 to 15.2 | 6.0 | 53.8 | 126.8 | 237.2 | 339.1 | 138.1 |
| 15.2 to 16.3 | 6.6 | 56.8 | 143.9 | 245.6 | 356.5 | 140.8 |
| 16.3 to 17.3 | 2.2 | 15.5 | 38.5 | 62.2 | 93.4 | 34.4 |
| 17.3 to 18.3 | 4.1 | 28.8 | 73.3 | 129.7 | 170.9 | 67.7 |
| 19.3 to 20.3 | 4.7 | 26.9 | 73.5 | 121.9 | 182.9 | 59.9 |
| 20.3 to 21.3 | 0.2 | 1.1 | 2.4 | 5.9 | 8.1 | 2.8 |
| 21.3 to 22.4 | 3.6 | 32.2 | 78.2 | 139.5 | 213.7 | 76.3 |
| 22.4 to 23.4 | 2.4 | 12.7 | 30.9 | 57.1 | 84.5 | 30.6 |
| 23.4 to 24.4 | 0.6 | 3.3 | 11.0 | 20.1 | 25.8 | 9.7 |
| 24.4 to 25.4 | 2.3 | 14.5 | 33.2 | 64.6 | 97.9 | 33.5 |
| 25.4 to 26.4 | 4.5 | 26.3 | 66.0 | 114.6 | 198.8 | 62.1 |
| 26.4 to 27.4 | 1.4 | 5.7 | 17.9 | 31.4 | 48.1 | 15.8 |
| 29.5 to 30.5 | 2.0 | 13.6 | 32.6 | 63.8 | 92.0 | 30.7 |
| 30.5 to 31.5 | 2.1 | 10.3 | 28.9 | 49.4 | 66.7 | 23.8 |
| 36.6 to 37.6 | 2.7 | 10.3 | 29.5 | 54.9 | 88.7 | 23.7 |
| 37.6 to 38.6 | 4.9 | 17.6 | 55.3 | 98.6 | 153.0 | 41.9 |
| 38.6 to 39.6 | 1.5 | 6.3 | 17.8 | 29.5 | 46.7 | 13.1 |

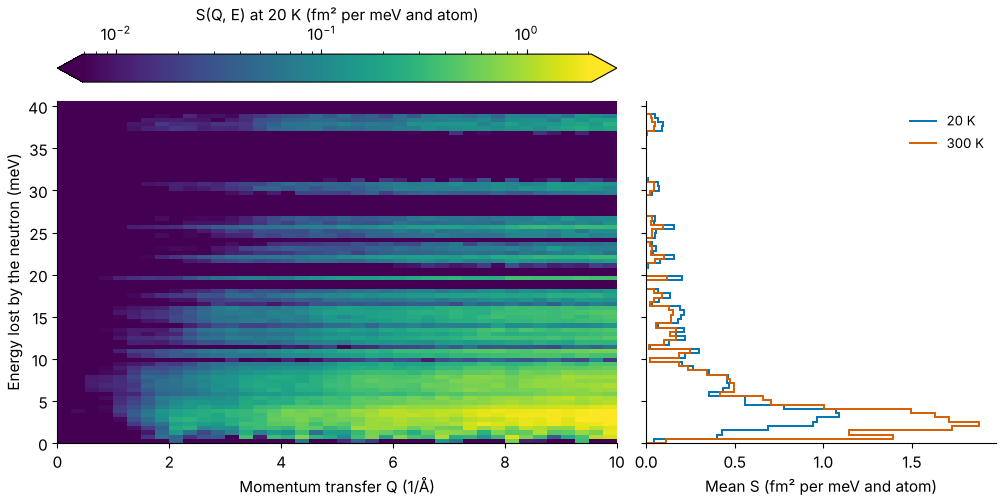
The coherent one-phonon scattering by a powder of S703 at 20 K (left, on a logarithmic scale), and its mean over Q from 2 to 10 1/Å at two temperatures (right). The speckle comes from sampling 100 vectors in each shell of Q.

These are the peaks of the mean spectrum at 20 K. A peak is a bin, 0.51 meV wide, that stands over three combined standard errors above the dip between it and any higher one. The search starts after the first bin that lies wholly above 0.1 THz, and at most the ten highest are listed.

| Energy (meV) | THz | S (fm² per meV and atom) | Standard error of S over ten batches of directions |
| --- | --- | --- | --- |
| 3.3 | 0.80 | 1.0870 | ±0.0177 |
| 6.9 | 1.66 | 0.4695 | ±0.0038 |
| 10.9 | 2.64 | 0.2996 | ±0.0068 |
| 12.4 | 3.01 | 0.2179 | ±0.0033 |
| 13.5 | 3.26 | 0.2160 | ±0.0029 |
| 15.5 | 3.75 | 0.2105 | ±0.0034 |
| 17.5 | 4.24 | 0.1325 | ±0.0023 |
| 19.6 | 4.73 | 0.2026 | ±0.0040 |
| 22.1 | 5.34 | 0.1541 | ±0.0035 |
| 25.7 | 6.21 | 0.1560 | ±0.0023 |

### Limits

As a test, six supercells were drawn from the harmonic phonons' own distribution of displacements, with zero-point motion. This is the rms force that the harmonic constants miss in them, as a share of the whole, at the first of 100, 300 and 600 K where it passes 40%. A large share need not shift an element's mean frequency much.

| T (K) | All atoms of S703 | Cl | Sc | Fe | Br | Tl |
| --- | --- | --- | --- | --- | --- | --- |
| 300 | 42% | 28% | 27% | 34% | 42% | 56% |

The bars cover the sampling alone. Incoherent scattering, absorption, scattering by several phonons and the modes' widths are left out, as is which Q and E an instrument can reach. In S703 42% of the rms force at 300 K isn't harmonic, so its values at that temperature and above are rough. No separate long-range electric term is added to the phonons, so the splitting of longitudinal from transverse optical modes is missing at Γ and rough near it. The potential has no spins, and magnetic scattering is left out.

## Powder patterns and thermal motion of polymorph S703

DFT here is VASP in r²SCAN+rVV10.

The phonons here are calculated in the learned interatomic potential that was used for the structure search.

A powder pattern is how a laboratory would recognise the phase. The lines' places follow from the cell by Bragg's law, λ = 2d sin θ, and their strengths from the structure factor F = Σ f·exp(−2π² g·U·g)·exp(2πi g·r), summed over the atoms. Here g is the reciprocal vector of length 1/d, r an atom's place, U its tensor of mean square displacements, and f its scattering strength. For X-rays f starts at the atomic number and falls with sin θ/λ, and for neutrons it's a fixed length, which doesn't grow with the atomic number. Both come from standard tables for neutral, natural atoms. The wavelength is set to λ = 1.5406 Å (copper Kα₁) throughout.

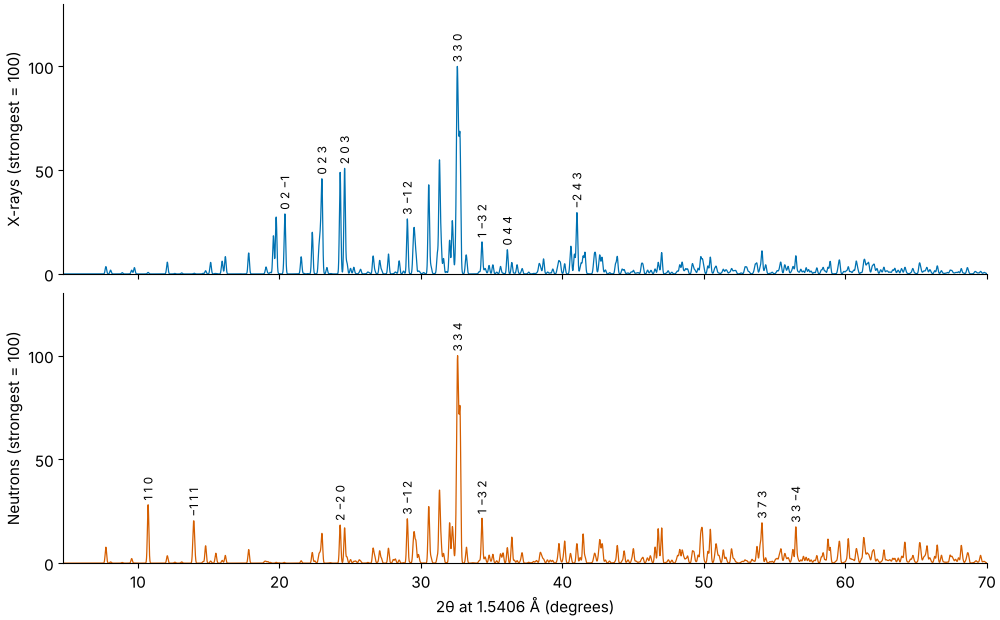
The calculated powder pattern of S703, for X-rays (top) and neutrons (bottom). Lines are given a full width of 0.12°, and some strong peaks are labelled, in the conventional cell of S703, by the reflection that adds the most at their top.

### Polymorph S703

DFT's static cell, in P-1, has a = 11.629, b = 12.025 and c = 12.832 Å, with α = 65.1°, β = 70.6° and γ = 76.5°. The thermal strain comes from the learned potential's phonons in twelve strained cells. To first order it is the elastic compliance times Σ E·γ/V, where E is a mode's energy with its zero-point part, γ its Grüneisen tensor and V the volume. At 300 K that gives 0.76%, 0.97% and 1.73% along a, b and c. The cell then has a = 11.718, b = 12.143 and c = 13.054 Å, with α = 65.3°, β = 70.2° and γ = 75.9°, which is 3.3% larger in volume. The fractional coordinates are left as DFT's.

#### Thermal motion

An atom of mass m has U = Σ E·e·e*/(m·ω²), averaged over the mesh's wave vectors and summed over the branches, where E is a mode's energy with its zero-point part and e the atom's part of its eigenvector. These come from the learned potential's harmonic phonons, on a mesh of 8×8×6. A finite mesh misses a little of the longest waves' motion. At 300 K the distinct sites have the following, in Å², with B = 8π²U for the mean.

| Element and Wyckoff letter | x | y | z | Least U | Middle | Greatest | Mean U | B |
| --- | --- | --- | --- | --- | --- | --- | --- | --- |
| Cl i | 0.2669 | 0.5550 | 0.1395 | 0.0174 | 0.0253 | 0.0467 | 0.0298 | 2.35 |
| Cl i | 0.6644 | 0.1777 | 0.8711 | 0.0185 | 0.0279 | 0.0377 | 0.0280 | 2.21 |
| Sc i | 0.6263 | 0.3970 | 0.7507 | 0.0182 | 0.0188 | 0.0204 | 0.0191 | 1.51 |
| Fe i | 0.8802 | 0.0954 | 0.2569 | 0.0193 | 0.0197 | 0.0224 | 0.0205 | 1.62 |
| Br i | 0.5789 | 0.9338 | 0.8096 | 0.0213 | 0.0438 | 0.0555 | 0.0402 | 3.18 |
| Br i | 0.5066 | 0.3357 | 0.6408 | 0.0175 | 0.0302 | 0.0469 | 0.0315 | 2.49 |
| Br i | 0.6756 | 0.1113 | 0.4143 | 0.0191 | 0.0291 | 0.0537 | 0.0340 | 2.68 |
| Br i | 0.5883 | 0.5883 | 0.0927 | 0.0181 | 0.0301 | 0.0363 | 0.0282 | 2.22 |
| Br i | 0.8376 | 0.3197 | 0.1273 | 0.0184 | 0.0232 | 0.0346 | 0.0254 | 2.00 |
| Br i | 0.4059 | 0.3616 | 0.3701 | 0.0178 | 0.0372 | 0.0422 | 0.0324 | 2.56 |
| Br i | 0.8330 | 0.3903 | 0.5792 | 0.0187 | 0.0324 | 0.0570 | 0.0360 | 2.85 |
| Br i | 0.0904 | 0.1320 | 0.6235 | 0.0178 | 0.0350 | 0.0405 | 0.0311 | 2.46 |
| Br i | 0.9888 | 0.1605 | 0.3611 | 0.0170 | 0.0286 | 0.0434 | 0.0297 | 2.34 |
| Br i | 0.9167 | 0.5713 | 0.1899 | 0.0212 | 0.0436 | 0.0618 | 0.0422 | 3.33 |
| Br i | 0.2234 | 0.9599 | 0.8600 | 0.0171 | 0.0241 | 0.0429 | 0.0280 | 2.21 |
| Br i | 0.0884 | 0.0853 | 0.1045 | 0.0181 | 0.0276 | 0.0329 | 0.0262 | 2.07 |
| Tl i | 0.0976 | 0.3883 | 0.3742 | 0.0262 | 0.0385 | 0.0544 | 0.0397 | 3.14 |
| Tl i | 0.4085 | 0.1107 | 0.6161 | 0.0263 | 0.0371 | 0.0583 | 0.0406 | 3.20 |
| Tl i | 0.1159 | 0.3698 | 0.0727 | 0.0309 | 0.0463 | 0.0490 | 0.0421 | 3.32 |
| Tl i | 0.3837 | 0.1281 | 0.9300 | 0.0326 | 0.0433 | 0.0519 | 0.0426 | 3.36 |
| Tl i | 0.4382 | 0.7048 | 0.8763 | 0.0286 | 0.0397 | 0.0445 | 0.0376 | 2.97 |
| Tl i | 0.6948 | 0.4120 | 0.3581 | 0.0316 | 0.0393 | 0.0441 | 0.0383 | 3.03 |
| Tl i | 0.8039 | 0.0871 | 0.6428 | 0.0310 | 0.0399 | 0.0433 | 0.0381 | 3.01 |
| Tl i | 0.0550 | 0.8011 | 0.1249 | 0.0293 | 0.0415 | 0.0491 | 0.0400 | 3.16 |

| T (K) | Mean U of Cl | Mean U of Sc | Mean U of Fe | Mean U of Br | Mean U of Tl |
| --- | --- | --- | --- | --- | --- |
| 0 | 0.0042 | 0.0025 | 0.0025 | 0.0032 | 0.0025 |
| 100 | 0.0106 | 0.0070 | 0.0074 | 0.0111 | 0.0135 |
| 200 | 0.0196 | 0.0130 | 0.0138 | 0.0215 | 0.0266 |
| 300 | 0.0289 | 0.0191 | 0.0205 | 0.0321 | 0.0399 |
| 400 | 0.0383 | 0.0253 | 0.0272 | 0.0427 | 0.0531 |
| 600 | 0.0573 | 0.0378 | 0.0406 | 0.0639 | 0.0796 |
| 900 | 0.0858 | 0.0566 | 0.0608 | 0.0958 | 0.1194 |

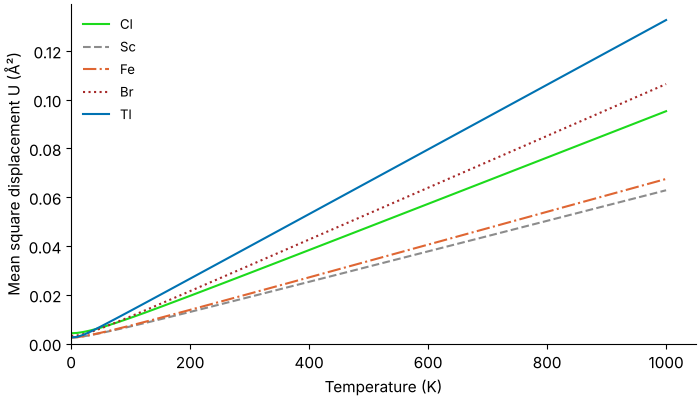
The harmonic mean square displacement along one direction in S703, averaged over directions and over each element's atoms. What remains at 0 K is zero-point motion.

#### The strongest X-ray line, worked through

For 3 3 0, d = 2.7481 Å, so 2θ = 32.56° and sin θ/λ = 0.1819 per Å. Each element's sum is over its atoms in the calculated cell of 48, and holds their phases and thermal factors.

| Element | f (electrons) | Sum, real part | Imaginary part |
| --- | --- | --- | --- |
| Cl | 12.55 | −3.679 | 0.000 |
| Sc | 15.67 | 1.724 | 0.000 |
| Fe | 20.67 | 1.702 | 0.000 |
| Br | 28.57 | −18.220 | 0.000 |
| Tl | 70.26 | −12.079 | 0.000 |

Adding f times each sum gives |F| = 1353.2 electrons. The line's strength is |F|² times the number of equivalent reflections, 2, times the Lorentz and polarisation factor (1 + cos²2θ)/(sin²θ·cos θ) = 22.7. Neutrons have the same form without the factor 1 + cos²2θ.

#### Lines

From 2θ = 3.1° to 70°, 401 distinct reflections reach 1% of the strongest for X-rays or for neutrons. These are the 150 strongest. Reflections that overlap are listed apart.

| h k l | d (Å) | 2θ (°) | Equivalents | X-ray F (electrons) | X-ray strength (strongest = 100) | Neutron F (fm) | Neutron strength (strongest = 100) |
| --- | --- | --- | --- | --- | --- | --- | --- |
| 0 0 1 | 11.4178 | 7.74 | 2 | 75.4 | 6.0 | 24.0 | 12.1 |
| 1 1 1 | 9.0608 | 9.75 | 2 | 88.3 | 5.1 | 2.7 | 0.1 |
| 1 1 0 | 8.2444 | 10.72 | 2 | 47.6 | 1.2 | 63.6 | 44.3 |
| 1 −1 0 | 7.3216 | 12.08 | 2 | 149.7 | 9.6 | 25.5 | 5.6 |
| −1 1 1 | 6.3568 | 13.92 | 2 | 19.5 | 0.1 | 59.3 | 23.0 |
| 1 1 2 | 6.3258 | 13.99 | 2 | 40.5 | 0.5 | 51.1 | 16.9 |
| 1 −1 1 | 5.9864 | 14.79 | 2 | 96.3 | 2.6 | 47.7 | 13.2 |
| 0 2 1 | 5.8478 | 15.14 | 2 | 186.3 | 9.4 | 17.0 | 1.6 |
| 0 0 2 | 5.7089 | 15.51 | 2 | 22.4 | 0.1 | 36.9 | 7.2 |
| 2 0 1 | 5.5531 | 15.95 | 2 | 189.6 | 8.7 | 17.8 | 1.6 |
| 2 0 0 | 5.4732 | 16.18 | 2 | 236.1 | 13.2 | 18.4 | 1.6 |
| 0 2 2 | 4.9707 | 17.83 | 2 | 296.8 | 17.0 | 50.7 | 10.3 |
| −1 1 2 | 4.6534 | 19.06 | 2 | 168.4 | 4.8 | 13.9 | 0.7 |
| 2 2 2 | 4.5304 | 19.58 | 2 | 440.4 | 30.9 | 1.2 | 0.0 |
| 2 0 −1 | 4.4866 | 19.77 | 2 | 543.6 | 46.2 | 13.5 | 0.6 |
| 0 2 −1 | 4.3518 | 20.39 | 2 | 568.4 | 47.4 | 5.2 | 0.1 |
| 2 2 0 | 4.1222 | 21.54 | 2 | 324.7 | 13.8 | 25.6 | 1.8 |
| 1 3 1 | 3.9790 | 22.33 | 2 | 527.3 | 33.8 | 55.2 | 7.9 |
| 1 1 −2 | 3.8984 | 22.79 | 2 | 404.2 | 19.0 | 49.9 | 6.2 |
| 3 1 1 | 3.8814 | 22.89 | 2 | 471.2 | 25.6 | 52.2 | 6.7 |
| 2 2 3 | 3.8729 | 22.94 | 2 | 254.1 | 7.4 | 5.9 | 0.1 |
| 0 2 3 | 3.8620 | 23.01 | 2 | 792.1 | 71.6 | 94.9 | 22.0 |
| 0 0 3 | 3.8059 | 23.35 | 2 | 217.1 | 5.2 | 2.5 | 0.0 |
| 2 −2 0 | 3.6608 | 24.29 | 2 | 896.3 | 81.8 | 114.4 | 28.8 |
| 2 0 3 | 3.6144 | 24.61 | 2 | 929.5 | 85.6 | 111.6 | 26.7 |
| 3 1 0 | 3.5913 | 24.77 | 2 | 275.3 | 7.4 | 46.8 | 4.7 |
| 1 3 3 | 3.5232 | 25.26 | 2 | 239.7 | 5.4 | 25.2 | 1.3 |
| 1 −3 0 | 3.3463 | 26.62 | 2 | 85.4 | 0.6 | 54.2 | 5.4 |
| 3 −1 0 | 3.3452 | 26.63 | 2 | 404.4 | 13.7 | 54.9 | 5.6 |
| 3 1 3 | 3.3317 | 26.74 | 2 | 153.7 | 2.0 | 49.5 | 4.5 |
| 1 −1 3 | 3.2893 | 27.09 | 2 | 365.9 | 10.8 | 70.8 | 8.9 |
| 1 1 4 | 3.2169 | 27.71 | 2 | 456.2 | 16.1 | 81.1 | 11.3 |
| 3 3 2 | 3.1330 | 28.47 | 2 | 382.0 | 10.6 | 38.1 | 2.4 |
| 3 −1 2 | 3.0722 | 29.04 | 2 | 800.0 | 44.7 | 146.6 | 33.7 |
| 0 2 4 | 3.0295 | 29.46 | 2 | 507.6 | 17.4 | 81.4 | 10.1 |
| 3 3 1 | 3.0223 | 29.53 | 2 | 564.9 | 21.5 | 103.2 | 16.2 |
| 3 3 3 | 3.0203 | 29.55 | 2 | 367.7 | 9.1 | 44.5 | 3.0 |
| 1 −3 1 | 3.0106 | 29.65 | 2 | 481.7 | 15.5 | 101.8 | 15.6 |
| 2 −2 2 | 2.9932 | 29.83 | 2 | 174.0 | 2.0 | 65.0 | 6.3 |
| 0 4 2 | 2.9239 | 30.55 | 2 | 1010.4 | 63.9 | 162.8 | 37.7 |
| 2 4 2 | 2.9194 | 30.60 | 2 | 446.9 | 12.5 | 66.4 | 6.3 |
| −1 3 3 | 2.9079 | 30.72 | 2 | 301.2 | 5.6 | 52.6 | 3.9 |
| 2 0 4 | 2.8675 | 31.17 | 2 | 514.6 | 15.9 | 59.4 | 4.8 |
| 0 0 4 | 2.8544 | 31.31 | 2 | 1223.9 | 89.0 | 197.1 | 52.7 |
| 2 4 3 | 2.8456 | 31.41 | 2 | 573.0 | 19.4 | 97.9 | 13.0 |
| 4 2 2 | 2.8428 | 31.44 | 2 | 327.9 | 6.3 | 51.7 | 3.6 |
| 3 1 4 | 2.8289 | 31.60 | 2 | 461.8 | 12.4 | 74.0 | 7.3 |
| 2 0 −3 | 2.7919 | 32.03 | 2 | 695.0 | 27.3 | 153.2 | 30.6 |
| 4 0 2 | 2.7766 | 32.21 | 2 | 813.9 | 37.0 | 124.3 | 19.9 |
| 2 2 −2 | 2.7698 | 32.29 | 2 | 461.2 | 11.8 | 93.7 | 11.2 |
| 0 4 3 | 2.7549 | 32.47 | 2 | 653.5 | 23.5 | 104.8 | 13.9 |
| 3 3 0 | 2.7481 | 32.56 | 2 | 1353.2 | 100.0 | 227.8 | 65.5 |
| 3 3 4 | 2.7450 | 32.59 | 2 | 1036.0 | 58.5 | 239.6 | 72.4 |
| 4 2 3 | 2.7414 | 32.64 | 2 | 657.8 | 23.5 | 162.8 | 33.3 |
| 0 4 0 | 2.7378 | 32.68 | 2 | 922.0 | 46.0 | 178.8 | 40.1 |
| 4 0 0 | 2.7366 | 32.70 | 2 | 525.7 | 15.0 | 105.9 | 14.0 |
| −3 1 2 | 2.7304 | 32.77 | 2 | 1328.0 | 94.9 | 283.1 | 100.0 |
| 3 −1 3 | 2.6992 | 33.16 | 2 | 352.6 | 6.5 | 25.3 | 0.8 |
| 0 2 −3 | 2.6945 | 33.22 | 2 | 461.7 | 11.1 | 97.8 | 11.6 |
| 1 −3 2 | 2.6108 | 34.32 | 2 | 727.5 | 25.8 | 171.6 | 33.7 |
| 4 0 3 | 2.5750 | 34.81 | 2 | 341.7 | 5.5 | 53.9 | 3.2 |
| 2 −2 3 | 2.5555 | 35.09 | 2 | 391.4 | 7.1 | 77.4 | 6.6 |
| 4 2 4 | 2.5180 | 35.63 | 2 | 358.3 | 5.8 | 79.4 | 6.7 |
| 1 3 5 | 2.5053 | 35.81 | 2 | 115.8 | 0.6 | 82.6 | 7.2 |
| 0 4 4 | 2.4853 | 36.11 | 2 | 667.0 | 19.4 | 105.9 | 11.7 |
| 0 4 −1 | 2.4645 | 36.43 | 2 | 462.1 | 9.1 | 137.3 | 19.3 |
| 3 −3 0 | 2.4405 | 36.80 | 2 | 418.2 | 7.3 | 43.3 | 1.9 |
| 3 3 5 | 2.4173 | 37.16 | 2 | 308.5 | 3.9 | 73.2 | 5.3 |
| 2 4 5 | 2.3449 | 38.35 | 2 | 421.0 | 6.8 | 17.3 | 0.3 |
| 2 −4 0 | 2.3404 | 38.43 | 2 | 166.8 | 1.1 | 74.2 | 5.1 |
| −2 2 4 | 2.3267 | 38.67 | 2 | 412.8 | 6.4 | 0.2 | 0.0 |
| 4 4 4 | 2.2652 | 39.76 | 2 | 393.0 | 5.4 | 114.7 | 11.5 |
| −4 2 1 | 2.2600 | 39.86 | 2 | 443.2 | 6.9 | 33.8 | 1.0 |
| 4 0 −2 | 2.2433 | 40.17 | 2 | 478.6 | 7.9 | 137.6 | 16.3 |
| −1 1 5 | 2.2220 | 40.57 | 2 | 536.9 | 9.7 | 83.8 | 5.9 |
| 3 1 −3 | 2.2192 | 40.62 | 2 | 636.8 | 13.6 | 32.8 | 0.9 |
| 2 −4 1 | 2.2077 | 40.84 | 2 | 535.1 | 9.5 | 6.8 | 0.0 |
| 5 3 3 | 2.2062 | 40.87 | 2 | 460.5 | 7.0 | 10.9 | 0.1 |
| −2 4 3 | 2.1991 | 41.01 | 2 | 737.4 | 17.9 | 94.7 | 7.4 |
| 1 5 0 | 2.1982 | 41.03 | 2 | 603.3 | 12.0 | 52.8 | 2.3 |
| 5 1 0 | 2.1973 | 41.04 | 2 | 516.7 | 8.8 | 14.1 | 0.2 |
| 3 5 4 | 2.1970 | 41.05 | 2 | 553.4 | 10.0 | 56.9 | 2.7 |
| 2 −2 4 | 2.1823 | 41.34 | 2 | 482.5 | 7.5 | 16.6 | 0.2 |
| 0 4 −2 | 2.1759 | 41.47 | 2 | 653.7 | 13.7 | 164.0 | 21.8 |
| 1 3 −3 | 2.1695 | 41.59 | 2 | 584.7 | 10.9 | 14.9 | 0.2 |
| 2 2 6 | 2.1690 | 41.60 | 2 | 444.8 | 6.3 | 74.6 | 4.5 |
| 5 −1 1 | 2.1377 | 42.24 | 2 | 513.8 | 8.1 | 58.6 | 2.7 |
| 3 5 1 | 2.1355 | 42.29 | 2 | 450.7 | 6.2 | 73.7 | 4.3 |
| 5 3 4 | 2.1324 | 42.35 | 2 | 567.5 | 9.9 | 47.7 | 1.8 |
| 5 3 1 | 2.1197 | 42.62 | 2 | 572.6 | 9.9 | 109.0 | 9.2 |
| 4 4 5 | 2.1171 | 42.67 | 2 | 497.8 | 7.5 | 115.7 | 10.3 |
| 3 3 −2 | 2.1114 | 42.79 | 2 | 605.6 | 11.0 | 114.4 | 10.1 |
| 3 3 6 | 2.1086 | 42.85 | 2 | 347.5 | 3.6 | 94.7 | 6.9 |
| 2 4 6 | 2.0670 | 43.76 | 2 | 518.3 | 7.6 | 31.0 | 0.7 |
| 4 −2 3 | 2.0616 | 43.88 | 2 | 685.5 | 13.3 | 127.4 | 11.9 |
| −3 1 4 | 2.0401 | 44.37 | 2 | 329.7 | 3.0 | 111.9 | 9.0 |
| 2 6 3 | 2.0120 | 45.02 | 2 | 328.7 | 2.9 | 122.3 | 10.5 |
| 4 2 6 | 1.9878 | 45.60 | 2 | 515.7 | 6.9 | 53.0 | 1.9 |
| 1 −5 1 | 1.9632 | 46.20 | 2 | 200.0 | 1.0 | 82.2 | 4.5 |
| 2 2 −4 | 1.9492 | 46.56 | 2 | 248.0 | 1.5 | 128.1 | 10.9 |
| 6 2 2 | 1.9407 | 46.77 | 2 | 555.7 | 7.6 | 194.2 | 24.9 |
| 0 4 6 | 1.9310 | 47.02 | 2 | 786.2 | 14.9 | 184.6 | 22.2 |
| 1 5 6 | 1.8881 | 48.15 | 2 | 202.8 | 0.9 | 85.5 | 4.6 |
| 6 0 1 | 1.8823 | 48.31 | 2 | 355.4 | 2.9 | 87.2 | 4.7 |
| 0 2 −5 | 1.8764 | 48.48 | 2 | 498.2 | 5.6 | 104.1 | 6.7 |
| 1 3 −4 | 1.8629 | 48.85 | 2 | 414.5 | 3.8 | 90.6 | 5.0 |
| 2 2 7 | 1.8510 | 49.18 | 2 | 527.7 | 6.1 | 82.2 | 4.1 |
| 3 3 −3 | 1.8466 | 49.31 | 2 | 242.7 | 1.3 | 99.9 | 6.0 |
| 4 −4 0 | 1.8304 | 49.78 | 2 | 768.8 | 12.6 | 167.4 | 16.6 |
| 1 3 7 | 1.8274 | 49.86 | 2 | 320.0 | 2.2 | 133.9 | 10.6 |
| −4 4 1 | 1.8262 | 49.90 | 2 | 507.6 | 5.4 | 135.8 | 10.9 |
| −3 5 1 | 1.8128 | 50.29 | 2 | 354.7 | 2.6 | 110.5 | 7.1 |
| 4 0 6 | 1.8072 | 50.46 | 2 | 807.1 | 13.4 | 208.5 | 25.2 |
| −3 5 2 | 1.7938 | 50.86 | 2 | 515.3 | 5.4 | 143.8 | 11.8 |
| 4 6 2 | 1.7906 | 50.96 | 2 | 166.9 | 0.6 | 89.8 | 4.6 |
| 2 4 −3 | 1.7772 | 51.37 | 2 | 257.8 | 1.3 | 111.0 | 6.9 |
| 3 −1 6 | 1.7589 | 51.95 | 2 | 371.6 | 2.7 | 125.9 | 8.8 |
| −2 6 2 | 1.7291 | 52.91 | 2 | 515.0 | 4.9 | 61.1 | 2.0 |
| −5 1 3 | 1.7078 | 53.62 | 2 | 546.6 | 5.4 | 16.9 | 0.2 |
| 0 4 7 | 1.7041 | 53.75 | 2 | 655.4 | 7.7 | 134.1 | 9.4 |
| 4 −2 5 | 1.6974 | 53.98 | 2 | 352.7 | 2.2 | 128.6 | 8.6 |
| 3 7 4 | 1.6943 | 54.08 | 2 | 596.8 | 6.3 | 135.6 | 9.5 |
| 3 7 3 | 1.6932 | 54.12 | 2 | 843.5 | 12.5 | 199.4 | 20.6 |
| 3 7 2 | 1.6561 | 55.44 | 2 | 452.8 | 3.4 | 121.9 | 7.4 |
| 7 3 3 | 1.6483 | 55.72 | 2 | 536.8 | 4.7 | 111.3 | 6.1 |
| 7 1 1 | 1.6328 | 56.30 | 2 | 547.4 | 4.8 | 141.0 | 9.7 |
| 7 3 2 | 1.6275 | 56.50 | 2 | 463.3 | 3.4 | 129.6 | 8.1 |
| 3 3 −4 | 1.6274 | 56.50 | 2 | 822.7 | 10.8 | 195.2 | 18.4 |
| −1 7 1 | 1.5783 | 58.43 | 2 | 548.4 | 4.4 | 114.6 | 6.0 |
| 1 −1 7 | 1.5702 | 58.75 | 2 | 253.2 | 0.9 | 117.8 | 6.3 |
| 1 7 6 | 1.5694 | 58.79 | 2 | 325.6 | 1.5 | 118.3 | 6.4 |
| −3 1 6 | 1.5660 | 58.93 | 2 | 785.5 | 8.9 | 139.7 | 8.8 |
| 6 2 −2 | 1.5502 | 59.59 | 2 | 623.9 | 5.5 | 136.7 | 8.3 |
| 1 1 8 | 1.5357 | 60.21 | 2 | 625.5 | 5.4 | 185.2 | 15.0 |
| 7 −1 0 | 1.5231 | 60.76 | 2 | 659.6 | 5.9 | 118.6 | 6.1 |
| −1 7 5 | 1.5112 | 61.29 | 2 | 558.1 | 4.1 | 164.6 | 11.5 |
| 3 7 7 | 1.5093 | 61.37 | 2 | 671.0 | 6.0 | 114.5 | 5.6 |
| 5 3 −3 | 1.5061 | 61.52 | 2 | 645.8 | 5.5 | 101.9 | 4.4 |
| 3 7 0 | 1.5037 | 61.63 | 2 | 596.6 | 4.7 | 86.1 | 3.1 |
| 1 −3 6 | 1.4980 | 61.89 | 2 | 584.1 | 4.4 | 117.7 | 5.8 |
| 5 7 6 | 1.4947 | 62.04 | 2 | 627.8 | 5.1 | 105.9 | 4.7 |
| 7 −1 4 | 1.4799 | 62.73 | 2 | 486.8 | 3.0 | 147.2 | 8.9 |
| 6 6 1 | 1.4493 | 64.22 | 2 | 619.1 | 4.6 | 180.6 | 13.0 |
| 7 3 7 | 1.4382 | 64.77 | 2 | 581.3 | 4.0 | 110.3 | 4.8 |
| 0 8 5 | 1.4289 | 65.24 | 2 | 568.9 | 3.7 | 145.4 | 8.2 |
| 0 0 8 | 1.4272 | 65.33 | 2 | 449.7 | 2.3 | 134.7 | 7.1 |
| −5 1 5 | 1.4185 | 65.78 | 2 | 538.7 | 3.3 | 162.6 | 10.2 |
| 2 −6 3 | 1.4052 | 66.48 | 2 | 556.5 | 3.4 | 147.5 | 8.2 |
| 8 0 4 | 1.3883 | 67.40 | 2 | 465.0 | 2.3 | 117.8 | 5.2 |
| 6 6 0 | 1.3741 | 68.19 | 2 | 513.1 | 2.8 | 149.0 | 8.1 |

### Limits

As a test, six supercells were drawn from the harmonic phonons' own distribution of displacements, with zero-point motion. This is the rms force that the harmonic constants miss in them, as a share of the whole, at the first of 100, 300 and 600 K where it passes 40%. A large share need not shift an element's mean frequency much.

| T (K) | All atoms of S703 | Cl | Sc | Fe | Br | Tl |
| --- | --- | --- | --- | --- | --- | --- |
| 300 | 42% | 28% | 27% | 34% | 42% | 56% |

Texture, absorption, anomalous scattering and diffuse scattering are left out. The neutron pattern is the nuclei's alone, with no magnetic lines. In S703 42% of the rms force at 300 K isn't harmonic, so its values at that temperature and above are rough. No separate long-range electric term is added to the phonons, so the splitting of longitudinal from transverse optical modes is missing at Γ and rough near it. Fluorescence from Fe would raise the background at this wavelength (copper Kα₁).

## Local structure and the atoms' vibrations of polymorph S703

The phonons here are calculated in the learned interatomic potential that was used for the structure search.

Total scattering and X-ray absorption fine structure see distances between atoms, blurred by vibration. Neighbours tend to move together, so the blur is less than their separate motions would give. For two atoms joined by the unit vector d, the mean square relative displacement is σ² = d·U₁·d + d·U₂·d − 2⟨(d·u₁)(d·u₂)⟩, where U is an atom's own mean square displacement and the last term is summed over all the phonons with their phases.

### Polymorph S703

The phonons are the learned potential's, from a supercell of 192 atoms and a mesh of 8×8×6 wave vectors. Distances are those of its static structure, with no thermal expansion.

#### Near contacts

Each row is a set of contacts that symmetry makes equal, in the first shell of its two elements. Two elements are listed if their shortest distance is within 1.25 times the larger of their nearest-neighbour distances. A shell ends at the widest gap in their distances that begins within 1.35 times the shortest. σ² is in Å². The last column is the share of the two atoms' separate motion at 300 K that their moving together removes.

| Pair | Length (Å) | In the primitive cell | σ² at 20 K | σ² at 100 K | σ² at 200 K | σ² at 300 K | σ² at 450 K | σ² at 600 K | Correlation |
| --- | --- | --- | --- | --- | --- | --- | --- | --- | --- |
| Sc–Cl | 2.445 | 2 | 0.0029 | 0.0032 | 0.0041 | 0.0053 | 0.0074 | 0.0097 | 86% |
| Sc–Cl | 2.449 | 2 | 0.0029 | 0.0032 | 0.0041 | 0.0053 | 0.0074 | 0.0097 | 85% |
| Tl–Cl | 3.111 | 2 | 0.0051 | 0.0092 | 0.0166 | 0.0243 | 0.0361 | 0.0480 | 54% |
| Tl–Cl | 3.211 | 2 | 0.0064 | 0.0140 | 0.0261 | 0.0386 | 0.0575 | 0.0765 | 38% |
| Tl–Cl | 3.263 | 2 | 0.0058 | 0.0123 | 0.0228 | 0.0336 | 0.0501 | 0.0666 | 43% |
| Tl–Cl | 3.327 | 2 | 0.0074 | 0.0176 | 0.0333 | 0.0494 | 0.0737 | 0.0981 | 37% |
| Tl–Cl | 3.354 | 2 | 0.0081 | 0.0200 | 0.0381 | 0.0567 | 0.0846 | 0.1126 | 40% |
| Tl–Cl | 3.365 | 2 | 0.0069 | 0.0163 | 0.0306 | 0.0454 | 0.0678 | 0.0902 | 34% |
| Tl–Cl | 3.496 | 2 | 0.0069 | 0.0200 | 0.0382 | 0.0568 | 0.0848 | 0.1129 | 13% |
| Tl–Cl | 3.625 | 2 | 0.0067 | 0.0189 | 0.0360 | 0.0534 | 0.0798 | 0.1062 | 13% |
| Tl–Cl | 3.768 | 2 | 0.0096 | 0.0281 | 0.0542 | 0.0807 | 0.1207 | 0.1608 | −1% |
| Tl–Cl | 4.112 | 2 | 0.0107 | 0.0323 | 0.0627 | 0.0936 | 0.1400 | 0.1865 | −4% |
| Sc–Br | 2.646 | 2 | 0.0028 | 0.0033 | 0.0050 | 0.0069 | 0.0100 | 0.0131 | 82% |
| Sc–Br | 2.646 | 2 | 0.0028 | 0.0033 | 0.0048 | 0.0067 | 0.0097 | 0.0128 | 82% |
| Sc–Br | 2.653 | 2 | 0.0028 | 0.0033 | 0.0049 | 0.0068 | 0.0099 | 0.0130 | 81% |
| Sc–Br | 2.665 | 2 | 0.0029 | 0.0035 | 0.0052 | 0.0072 | 0.0105 | 0.0138 | 81% |
| Fe–Br | 2.512 | 2 | 0.0028 | 0.0036 | 0.0057 | 0.0080 | 0.0117 | 0.0154 | 80% |
| Fe–Br | 2.531 | 2 | 0.0029 | 0.0037 | 0.0058 | 0.0083 | 0.0121 | 0.0159 | 78% |
| Fe–Br | 2.536 | 2 | 0.0029 | 0.0038 | 0.0060 | 0.0085 | 0.0124 | 0.0164 | 78% |
| Fe–Br | 2.547 | 2 | 0.0030 | 0.0039 | 0.0062 | 0.0088 | 0.0129 | 0.0171 | 76% |
| Fe–Br | 2.565 | 2 | 0.0032 | 0.0043 | 0.0069 | 0.0098 | 0.0144 | 0.0191 | 75% |
| Fe–Br | 2.575 | 2 | 0.0033 | 0.0044 | 0.0072 | 0.0104 | 0.0152 | 0.0201 | 74% |
| Tl–Br | 3.153 | 2 | 0.0038 | 0.0081 | 0.0151 | 0.0223 | 0.0333 | 0.0443 | 59% |
| Tl–Br | 3.156 | 2 | 0.0038 | 0.0083 | 0.0155 | 0.0230 | 0.0343 | 0.0456 | 58% |
| Tl–Br | 3.163 | 2 | 0.0038 | 0.0082 | 0.0153 | 0.0227 | 0.0339 | 0.0451 | 58% |
| Tl–Br | 3.172 | 2 | 0.0038 | 0.0082 | 0.0153 | 0.0227 | 0.0338 | 0.0450 | 58% |
| Tl–Br | 3.184 | 2 | 0.0040 | 0.0092 | 0.0175 | 0.0259 | 0.0387 | 0.0514 | 53% |
| Tl–Br | 3.186 | 2 | 0.0037 | 0.0080 | 0.0150 | 0.0222 | 0.0331 | 0.0441 | 57% |
| Tl–Br | 3.238 | 2 | 0.0042 | 0.0096 | 0.0182 | 0.0270 | 0.0403 | 0.0536 | 57% |
| Tl–Br | 3.245 | 2 | 0.0054 | 0.0141 | 0.0272 | 0.0405 | 0.0606 | 0.0807 | 55% |
| Tl–Br | 3.260 | 2 | 0.0059 | 0.0165 | 0.0320 | 0.0477 | 0.0713 | 0.0950 | 49% |
| Tl–Br | 3.270 | 2 | 0.0045 | 0.0108 | 0.0207 | 0.0307 | 0.0459 | 0.0611 | 54% |
| Tl–Br | 3.287 | 2 | 0.0040 | 0.0093 | 0.0176 | 0.0261 | 0.0390 | 0.0519 | 55% |
| Tl–Br | 3.298 | 2 | 0.0040 | 0.0092 | 0.0173 | 0.0257 | 0.0383 | 0.0510 | 54% |
| Tl–Br | 3.299 | 2 | 0.0058 | 0.0159 | 0.0307 | 0.0457 | 0.0684 | 0.0911 | 53% |
| Tl–Br | 3.313 | 2 | 0.0043 | 0.0114 | 0.0217 | 0.0323 | 0.0482 | 0.0642 | 44% |
| Tl–Br | 3.315 | 2 | 0.0041 | 0.0104 | 0.0198 | 0.0295 | 0.0440 | 0.0586 | 46% |
| Tl–Br | 3.332 | 2 | 0.0043 | 0.0112 | 0.0214 | 0.0319 | 0.0476 | 0.0634 | 42% |
| Tl–Br | 3.335 | 2 | 0.0043 | 0.0107 | 0.0204 | 0.0303 | 0.0453 | 0.0603 | 45% |
| Tl–Br | 3.335 | 2 | 0.0051 | 0.0136 | 0.0261 | 0.0388 | 0.0581 | 0.0773 | 46% |
| Tl–Br | 3.351 | 2 | 0.0064 | 0.0188 | 0.0366 | 0.0546 | 0.0818 | 0.1089 | 45% |
| Tl–Br | 3.352 | 2 | 0.0051 | 0.0134 | 0.0257 | 0.0383 | 0.0573 | 0.0763 | 55% |
| Tl–Br | 3.353 | 2 | 0.0051 | 0.0132 | 0.0253 | 0.0377 | 0.0564 | 0.0751 | 57% |
| Tl–Br | 3.355 | 2 | 0.0043 | 0.0107 | 0.0204 | 0.0303 | 0.0453 | 0.0603 | 43% |
| Tl–Br | 3.363 | 2 | 0.0051 | 0.0133 | 0.0255 | 0.0380 | 0.0568 | 0.0756 | 48% |
| Tl–Br | 3.368 | 2 | 0.0046 | 0.0128 | 0.0245 | 0.0365 | 0.0546 | 0.0727 | 35% |
| Tl–Br | 3.369 | 2 | 0.0051 | 0.0134 | 0.0258 | 0.0384 | 0.0574 | 0.0764 | 47% |
| Tl–Br | 3.374 | 2 | 0.0047 | 0.0117 | 0.0224 | 0.0334 | 0.0498 | 0.0664 | 47% |
| Tl–Br | 3.377 | 2 | 0.0074 | 0.0233 | 0.0455 | 0.0680 | 0.1018 | 0.1357 | 34% |
| Tl–Br | 3.377 | 2 | 0.0050 | 0.0126 | 0.0241 | 0.0358 | 0.0536 | 0.0713 | 52% |
| Tl–Br | 3.393 | 2 | 0.0052 | 0.0133 | 0.0256 | 0.0381 | 0.0570 | 0.0759 | 54% |
| Tl–Br | 3.398 | 2 | 0.0082 | 0.0269 | 0.0528 | 0.0789 | 0.1182 | 0.1575 | 29% |
| Tl–Br | 3.409 | 2 | 0.0050 | 0.0130 | 0.0250 | 0.0372 | 0.0556 | 0.0741 | 45% |
| Tl–Br | 3.409 | 2 | 0.0047 | 0.0120 | 0.0230 | 0.0342 | 0.0511 | 0.0681 | 49% |
| Tl–Br | 3.410 | 2 | 0.0054 | 0.0145 | 0.0280 | 0.0418 | 0.0624 | 0.0832 | 41% |
| Tl–Br | 3.418 | 2 | 0.0044 | 0.0115 | 0.0221 | 0.0329 | 0.0491 | 0.0654 | 37% |
| Tl–Br | 3.421 | 2 | 0.0048 | 0.0125 | 0.0240 | 0.0357 | 0.0534 | 0.0711 | 41% |
| Tl–Br | 3.431 | 2 | 0.0046 | 0.0125 | 0.0241 | 0.0359 | 0.0536 | 0.0714 | 35% |
| Tl–Br | 3.432 | 2 | 0.0059 | 0.0166 | 0.0322 | 0.0481 | 0.0719 | 0.0958 | 44% |
| Tl–Br | 3.440 | 2 | 0.0054 | 0.0145 | 0.0281 | 0.0418 | 0.0625 | 0.0832 | 49% |
| Tl–Br | 3.449 | 2 | 0.0065 | 0.0198 | 0.0385 | 0.0575 | 0.0860 | 0.1146 | 30% |
| Tl–Br | 3.449 | 2 | 0.0051 | 0.0135 | 0.0260 | 0.0386 | 0.0578 | 0.0769 | 46% |
| Tl–Br | 3.449 | 2 | 0.0058 | 0.0163 | 0.0316 | 0.0471 | 0.0704 | 0.0938 | 40% |
| Tl–Br | 3.456 | 2 | 0.0052 | 0.0138 | 0.0265 | 0.0395 | 0.0590 | 0.0786 | 39% |
| Tl–Br | 3.470 | 2 | 0.0064 | 0.0193 | 0.0375 | 0.0560 | 0.0838 | 0.1117 | 22% |
| Tl–Br | 3.496 | 2 | 0.0061 | 0.0177 | 0.0343 | 0.0512 | 0.0766 | 0.1021 | 31% |
| Tl–Br | 3.506 | 2 | 0.0061 | 0.0179 | 0.0348 | 0.0519 | 0.0777 | 0.1035 | 29% |
| Tl–Br | 3.506 | 2 | 0.0058 | 0.0169 | 0.0329 | 0.0490 | 0.0733 | 0.0976 | 28% |
| Tl–Br | 3.534 | 2 | 0.0056 | 0.0173 | 0.0336 | 0.0502 | 0.0751 | 0.1000 | 19% |
| Tl–Br | 3.548 | 2 | 0.0077 | 0.0255 | 0.0499 | 0.0746 | 0.1117 | 0.1488 | 14% |
| Tl–Br | 3.558 | 2 | 0.0051 | 0.0147 | 0.0284 | 0.0424 | 0.0634 | 0.0844 | 24% |
| Tl–Br | 3.585 | 2 | 0.0079 | 0.0257 | 0.0504 | 0.0754 | 0.1129 | 0.1504 | 19% |
| Tl–Br | 3.603 | 2 | 0.0079 | 0.0261 | 0.0512 | 0.0765 | 0.1146 | 0.1527 | 14% |
| Tl–Br | 3.613 | 2 | 0.0074 | 0.0241 | 0.0471 | 0.0704 | 0.1054 | 0.1404 | 9% |
| Tl–Br | 3.782 | 2 | 0.0077 | 0.0257 | 0.0504 | 0.0753 | 0.1128 | 0.1503 | 1% |
| Tl–Br | 3.818 | 2 | 0.0088 | 0.0309 | 0.0607 | 0.0907 | 0.1359 | 0.1811 | −1% |
| Tl–Br | 3.881 | 2 | 0.0095 | 0.0334 | 0.0657 | 0.0982 | 0.1471 | 0.1961 | −7% |
| Tl–Br | 3.958 | 2 | 0.0101 | 0.0364 | 0.0718 | 0.1074 | 0.1609 | 0.2145 | −8% |
| Tl–Br | 4.005 | 2 | 0.0084 | 0.0290 | 0.0569 | 0.0851 | 0.1275 | 0.1699 | 1% |
| Tl–Br | 4.062 | 2 | 0.0087 | 0.0299 | 0.0587 | 0.0877 | 0.1314 | 0.1751 | 1% |
| Tl–Tl | 3.817 | 1 | 0.0045 | 0.0143 | 0.0279 | 0.0417 | 0.0625 | 0.0833 | 58% |
| Tl–Tl | 3.835 | 1 | 0.0043 | 0.0134 | 0.0263 | 0.0393 | 0.0588 | 0.0783 | 56% |
| Tl–Tl | 3.914 | 2 | 0.0051 | 0.0174 | 0.0342 | 0.0511 | 0.0765 | 0.1020 | 42% |
| Tl–Tl | 4.035 | 2 | 0.0050 | 0.0168 | 0.0331 | 0.0495 | 0.0741 | 0.0988 | 39% |

Where a shell is narrow, a measurement sees its thermal σ² and the static variance of its lengths added together. By kind, and split at any gap of over 0.2 Å, these are:

| Pair | Contacts in the primitive cell | Mean length (Å) | Static variance (Å²) | Thermal σ² at 20 K (Å²) | At 300 K | Range of lengths (Å) | Range of σ² at 300 K |
| --- | --- | --- | --- | --- | --- | --- | --- |
| Sc–Cl | 4 | 2.447 | 0.0000 | 0.0029 | 0.0053 | 2.445 to 2.449 | 0.0053 to 0.0053 |
| Tl–Cl from 3.11 Å | 18 | 3.391 | 0.0379 | 0.0070 | 0.0488 | 3.111 to 3.768 | 0.0243 to 0.0807 |
| Tl–Cl from 4.11 Å | 2 | 4.112 | 0.0000 | 0.0107 | 0.0936 | 4.112 to 4.112 | 0.0936 to 0.0936 |
| Sc–Br | 8 | 2.652 | 0.0001 | 0.0028 | 0.0069 | 2.646 to 2.665 | 0.0067 to 0.0072 |
| Fe–Br | 12 | 2.544 | 0.0004 | 0.0030 | 0.0090 | 2.512 to 2.575 | 0.0080 to 0.0104 |
| Tl–Br | 116 | 3.432 | 0.0401 | 0.0056 | 0.0466 | 3.153 to 4.062 | 0.0222 to 0.1074 |
| Tl–Tl | 6 | 3.925 | 0.0074 | 0.0048 | 0.0470 | 3.817 to 4.035 | 0.0393 to 0.0511 |

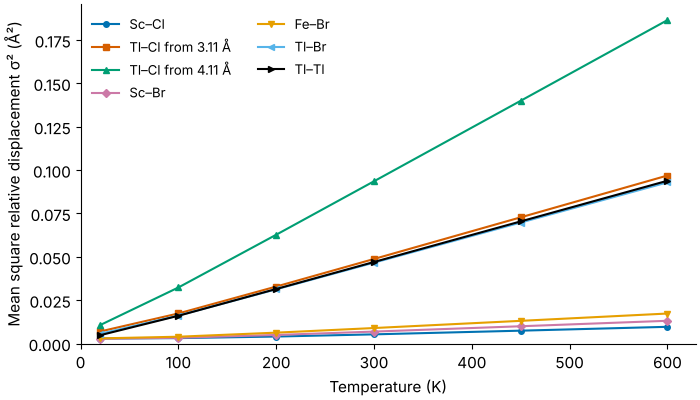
The mean σ² of each kind of near contact in S703. A stiff bond has a small value that rises slowly.

#### Pair distribution

Every pair within 13.5 Å adds a Gaussian of variance σ² at its distance. With ρᵢⱼ(r) the pairs of two elements per Å and per atom, each counted from both of its atoms, ρ the atoms per Å³ and w an element's weight, G(r) = Σ wᵢ·wⱼ·ρᵢⱼ(r)/(⟨w⟩²·r) − 4πr·ρ. Here ρ = 1/31.459. For X-rays w is taken as the atomic number, and for neutrons it is the natural element's scattering length in pymatgen's table. At 300 K, in 1/Å²:

| r (Å) | X-rays | neutrons |
| --- | --- | --- |
| 1.20 | −0.48 | −0.48 |
| 1.30 | −0.52 | −0.52 |
| 1.40 | −0.56 | −0.56 |
| 1.50 | −0.60 | −0.60 |
| 1.60 | −0.64 | −0.64 |
| 1.70 | −0.68 | −0.68 |
| 1.80 | −0.72 | −0.72 |
| 1.90 | −0.76 | −0.76 |
| 2.00 | −0.80 | −0.80 |
| 2.10 | −0.84 | −0.84 |
| 2.20 | −0.88 | −0.87 |
| 2.30 | −0.90 | −0.79 |
| 2.40 | −0.80 | −0.10 |
| 2.50 | −0.62 | 0.42 |
| 2.60 | −0.60 | 0.35 |
| 2.70 | −0.81 | −0.19 |
| 2.80 | −0.95 | −0.83 |
| 2.90 | −0.78 | −0.80 |
| 3.00 | −0.27 | −0.37 |
| 3.10 | 0.52 | 0.29 |
| 3.20 | 1.30 | 0.95 |
| 3.30 | 1.76 | 1.42 |
| 3.40 | 1.85 | 1.69 |
| 3.50 | 1.65 | 1.80 |
| 3.60 | 1.23 | 1.61 |
| 3.70 | 0.68 | 1.08 |
| 3.80 | 0.19 | 0.46 |
| 3.90 | −0.15 | 0.02 |
| 4.00 | −0.32 | −0.18 |
| 4.10 | −0.39 | −0.25 |
| 4.20 | −0.41 | −0.29 |
| 4.30 | −0.40 | −0.37 |
| 4.40 | −0.36 | −0.47 |
| 4.50 | −0.30 | −0.59 |
| 4.60 | −0.24 | −0.70 |
| 4.70 | −0.20 | −0.78 |
| 4.80 | −0.20 | −0.85 |
| 4.90 | −0.22 | −0.87 |
| 5.00 | −0.23 | −0.78 |
| 5.10 | −0.25 | −0.69 |
| 5.20 | −0.30 | −0.72 |
| 5.30 | −0.35 | −0.69 |
| 5.40 | −0.38 | −0.57 |
| 5.50 | −0.39 | −0.38 |
| 5.60 | −0.32 | −0.10 |
| 5.70 | −0.13 | 0.24 |
| 5.80 | 0.17 | 0.62 |
| 5.90 | 0.54 | 0.96 |
| 6.00 | 0.86 | 1.18 |
| 6.10 | 1.04 | 1.24 |
| 6.20 | 1.06 | 1.16 |
| 6.30 | 0.97 | 0.99 |
| 6.40 | 0.80 | 0.76 |
| 6.50 | 0.59 | 0.48 |
| 6.60 | 0.34 | 0.17 |
| 6.70 | 0.08 | −0.13 |
| 6.80 | −0.14 | −0.38 |
| 6.90 | −0.31 | −0.52 |
| 7.00 | −0.41 | −0.52 |
| 7.10 | −0.47 | −0.45 |
| 7.20 | −0.52 | −0.40 |
| 7.30 | −0.60 | −0.45 |
| 7.40 | −0.72 | −0.59 |
| 7.50 | −0.85 | −0.74 |
| 7.60 | −0.95 | −0.81 |
| 7.70 | −0.96 | −0.76 |
| 7.80 | −0.87 | −0.59 |
| 7.90 | −0.70 | −0.37 |
| 8.00 | −0.49 | −0.15 |

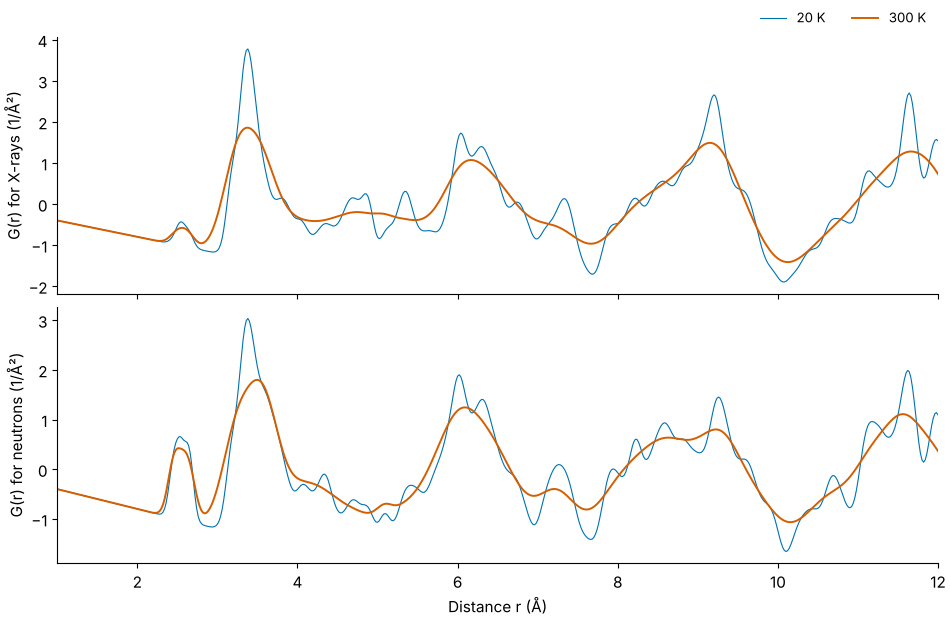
The reduced pair distribution function of S703 at 20 and 300 K, weighted for X-rays and for neutrons. The peaks' widths come from harmonic vibration alone, with no instrument's blur.

#### Kinetic energies and isotopes

An atom's kinetic energy K is half of its share of every mode's energy, and its mean force constant is its mass times its mean square angular frequency. K exceeds the classical 3kT/2 by an amount that, when hot, goes as the force constant over the mass, so among one element's sites the stiffest draws the heavy isotopes most. Modes too soft to count elsewhere are given their classical energy here. For a nominal isotope one unit heavier than the element's mean mass m, whether or not it has one, ln β = (K/kT − 3/2)/(m + 1), to first order in the mass. For the first site below at 300 K that is (40.949/25.852 − 1.5)/(35.45 + 1) = 2.30×10⁻³. Between two phases at equilibrium the difference of their 1000 ln β is the vibrational part of the fractionation, per thousand. In the heaviest elements the nucleus's size matters more.

| Element | Atoms | Nearest neighbour (Å) | K at 20 K (meV) | K at 300 K | K at 600 K | Force constant (N/m) | 1000 ln β at 300 K | At 600 K |
| --- | --- | --- | --- | --- | --- | --- | --- | --- |
| Cl | 2 | 2.449 | 14.458 | 40.949 | 78.659 | 62 | 2.30 | 0.59 |
| Cl | 2 | 2.445 | 14.233 | 40.889 | 78.629 | 61 | 2.24 | 0.57 |
| Sc | 2 | 2.445 | 20.910 | 42.927 | 79.674 | 152 | 3.49 | 0.89 |
| Fe | 2 | 2.512 | 15.683 | 41.078 | 78.719 | 103 | 1.57 | 0.40 |
| Br | 2 | 3.153 | 6.796 | 39.206 | 77.771 | 27 | 0.20 | 0.05 |
| Br | 2 | 2.653 | 8.568 | 39.543 | 77.941 | 49 | 0.37 | 0.09 |
| Br | 2 | 2.575 | 8.444 | 39.490 | 77.914 | 45 | 0.34 | 0.09 |
| Br | 2 | 2.646 | 8.880 | 39.592 | 77.966 | 52 | 0.39 | 0.10 |
| Br | 2 | 2.536 | 9.625 | 39.687 | 78.013 | 58 | 0.43 | 0.11 |
| Br | 2 | 2.646 | 8.486 | 39.544 | 77.942 | 49 | 0.37 | 0.09 |
| Br | 2 | 2.665 | 8.275 | 39.502 | 77.920 | 46 | 0.35 | 0.09 |
| Br | 2 | 2.512 | 8.743 | 39.568 | 77.954 | 50 | 0.38 | 0.10 |
| Br | 2 | 2.531 | 8.905 | 39.579 | 77.959 | 51 | 0.38 | 0.10 |
| Br | 2 | 3.156 | 6.655 | 39.192 | 77.763 | 26 | 0.20 | 0.05 |
| Br | 2 | 2.547 | 9.336 | 39.643 | 77.991 | 55 | 0.41 | 0.10 |
| Br | 2 | 2.565 | 9.005 | 39.574 | 77.956 | 51 | 0.38 | 0.10 |
| Tl | 2 | 3.111 | 4.242 | 38.920 | 77.627 | 23 | 0.03 | 0.01 |
| Tl | 2 | 3.186 | 4.265 | 38.922 | 77.628 | 23 | 0.03 | 0.01 |
| Tl | 2 | 3.184 | 4.191 | 38.913 | 77.624 | 22 | 0.03 | 0.01 |
| Tl | 2 | 3.211 | 4.175 | 38.911 | 77.623 | 22 | 0.03 | 0.01 |
| Tl | 2 | 3.172 | 4.322 | 38.926 | 77.630 | 24 | 0.03 | 0.01 |
| Tl | 2 | 3.156 | 4.211 | 38.915 | 77.624 | 22 | 0.03 | 0.01 |
| Tl | 2 | 3.153 | 4.213 | 38.915 | 77.625 | 22 | 0.03 | 0.01 |
| Tl | 2 | 3.163 | 4.174 | 38.912 | 77.623 | 22 | 0.03 | 0.01 |

### Limits

As a test, six supercells were drawn from the harmonic phonons' own distribution of displacements, with zero-point motion. This is the rms force that the harmonic constants miss in them, as a share of the whole, at the first of 100, 300 and 600 K where it passes 40%. A large share need not shift an element's mean frequency much.

| T (K) | All atoms of S703 | Cl | Sc | Fe | Br | Tl |
| --- | --- | --- | --- | --- | --- | --- |
| 300 | 42% | 28% | 27% | 34% | 42% | 56% |

The motion is harmonic, so the peaks are symmetric. These values have no error bar of their own. The potential has no spins, so magnetic order, its heat capacity and its coupling to the lattice are left out. In S703 42% of the rms force at 300 K isn't harmonic, so its values at that temperature and above are rough. No separate long-range electric term is added to the phonons, so the splitting of longitudinal from transverse optical modes is missing at Γ and rough near it. The Tl–Tl shell has no clear end, as the next distance after 4.035 Å is 4.243 Å. A shell ends at the widest gap in its distances that begins within 1.35 times the shortest. For loose contacts a small change of structure can move that end far, so their counts and means can't be compared between polymorphs. The Tl–Tl contacts stop at 4.035 Å, and the next is at 4.243 Å.
